# Simulated properties of Cs3K4Hg9Au2Cl27, polymorph S5

The nominal charges in Cs3K4Hg9Au2Cl27 are Cs +1, K +1, Hg +2, Au +1 and Cl -1. A structure search gave the polymorphs and their orderings their names. “The learned potential” is the interatomic potential of that search. Our DFT code, like VASP, is a plane-wave DFT code. These logs supplement a report on the compound, whose other calculations supply the inputs that aren't derived here.

S5, an ordered state, as relaxed in r²SCAN+rVV10 with no U, in fractional coordinates:
P1; a 9.245, b 9.381, c 15.536, α 101.2, β 97.1, γ 94.1
Cs 0.128 0.372 0.766
Cs 0.583 0.676 0.336
Cs 0.280 0.804 0.631
K 0.706 0.103 0.179
K 0.950 0.593 0.066
K 0.021 0.968 0.932
K 0.474 0.256 0.477
Hg 0.628 0.381 0.778
Hg 0.255 0.965 0.204
Hg 0.420 0.706 0.010
Hg 0.336 0.354 0.091
Hg 0.834 0.042 0.567
Hg 0.043 0.867 0.381
Hg 0.955 0.406 0.449
Hg 0.499 0.101 0.910
Hg 0.769 0.655 0.641
Au 0.658 0.891 0.780
Au 0.089 0.448 0.281
Cl 0.908 0.713 0.498
Cl 0.375 0.031 0.058
Cl 0.269 0.297 0.294
Cl 0.914 0.602 0.259
Cl 0.007 0.944 0.137
Cl 0.836 0.500 0.868
Cl 0.480 0.013 0.299
Cl 0.810 0.082 0.760
Cl 0.267 0.778 0.408
Cl 0.434 0.253 0.677
Cl 0.850 0.007 0.357
Cl 0.808 0.350 0.607
Cl 0.538 0.591 0.553
Cl 0.584 0.965 0.531
Cl 0.092 0.300 0.023
Cl 0.090 0.083 0.579
Cl 0.581 0.399 0.157
Cl 0.987 0.731 0.740
Cl 0.285 0.661 0.162
Cl 0.510 0.703 0.806
Cl 0.451 0.401 0.925
Cl 0.179 0.681 0.933
Cl 0.267 0.042 0.823
Cl 0.723 0.342 0.365
Cl 0.740 0.139 0.986
Cl 0.187 0.434 0.533
Cl 0.663 0.765 0.080
Cs has 9 or 10 Cl at 3.39–3.88 Å; K has 7 or 8 Cl at 3.03–3.55 Å; Hg has 2 or 3 Cl at 2.31–2.82 Å (uncounted ones from 2.84); Au has 2 Cl at 2.27–2.30 Å.
By those neighbours, the Cs polyhedra share corners, edges and faces with one another and form sheets; the K polyhedra share corners and edges with one another and form sheets; no two Hg share an anion; no two Au share an anion. All the bonds between cations and anions together form a three-dimensional network.

A calculation below may use another cell or other axes, or relax the structure again.

## Charges and bonding of Cs3K4Hg9Au2Cl27 in polymorph S5

It is one ordered structure, in space group P1.

Bader's analysis divides space at the surfaces across which the electron density has no gradient, so that each nucleus has a basin. The basins were found in the density of all electrons, rebuilt from the projector-augmented waves, with the weights of Yu and Trinkle in critic2. The smooth valence density was then added up in them, since a grid can't resolve the cusps at the nuclei.

The cell has 45 atoms, and these vectors in Å, which fix the axes x, y and z and all fractional coordinates: a₁ = (9.2448, -0.0476, 0.0721); a₂ = (-0.6296, 9.3598, 0.0081); a₃ = (-2.0503, -3.1831, 15.0671). The density is that of r²SCAN+rVV10 in VASP at 600 eV, on a 3×3×2 mesh of k-points, and is tabulated on a grid of 144×144×240 points.

```
       N       E                     dE             d eps       ncg     rms          rms(c)
DAV:   1    -0.860054070970E+03   -0.86005E+03   -0.96680E+00  7800   0.146E+01    0.799E+00
DAV:   2    -0.860048325985E+03    0.57450E-02   -0.60811E-01 10335   0.411E+00    0.503E+00
DAV:   3    -0.860054475406E+03   -0.61494E-02   -0.14214E-01 10140   0.205E+00    0.113E+00
DAV:   4    -0.860053517219E+03    0.95819E-03   -0.23964E-02  9945   0.103E+00    0.795E-01
DAV:   5    -0.860053792433E+03   -0.27521E-03   -0.58612E-03 10875   0.299E-01    0.303E-01
DAV:   6    -0.860053761254E+03    0.31178E-04   -0.67673E-04  9990   0.233E-01    0.149E-01
DAV:   7    -0.860053787140E+03   -0.25885E-04   -0.29550E-04  8715   0.809E-02    0.591E-02
DAV:   8    -0.860053771408E+03    0.15732E-04   -0.45265E-05  6030   0.532E-02    0.181E-02
DAV:   9    -0.860053770006E+03    0.14022E-05   -0.28204E-05  5070   0.208E-02
   1 F= -.86005377E+03 E0= -.86005377E+03  d E =-.210065E-44
```

This is critic2's table, with the atoms in order of atomic number. Volumes are in bohr³, each of 0.14818 Å³. The last column has the valence electrons in each basin, and the columns cp, ncp and mult, which label the sites, aren't used. Nor are Pop and Lap, the sums of the whole density and its Laplacian, which the cusps spoil.

```
* Integrated atomic properties
# Integrable properties 1 to 4
# Id   cp   ncp   Name  Z   mult     Volume            Pop             Lap          electrons
  1    1    1      Cl   17  --   1.88779122E+02  1.73343561E+01 -1.86519282E-01  7.65083185E+00
  2    2    2      Cl   17  --   1.92758133E+02  1.76319173E+01  7.03076781E-01  7.65324812E+00
  3    3    3      Cl   17  --   2.27133678E+02  1.73056795E+01 -2.64905240E+00  7.52138569E+00
  4    4    4      Cl   17  --   1.92544414E+02  1.74859060E+01  1.01532145E+00  7.51597863E+00
  5    5    5      Cl   17  --   2.28352283E+02  1.93231925E+01  1.67799876E+00  7.54145141E+00
  6    6    6      Cl   17  --   2.22236024E+02  1.73450829E+01  1.09619170E-01  7.49344078E+00
  7    7    7      Cl   17  --   2.02632511E+02  1.88629208E+01 -4.41514811E-01  7.52388447E+00
  8    8    8      Cl   17  --   2.02703976E+02  1.72563294E+01 -1.06324157E+01  7.50860081E+00
  9    9    9      Cl   17  --   2.04604947E+02  1.74958604E+01  4.45254363E-01  7.48697492E+00
  10   10   10     Cl   17  --   2.12825755E+02  1.69378472E+01 -2.80386041E-02  7.48951680E+00
  11   11   11     Cl   17  --   2.11665761E+02  1.71740241E+01 -8.65265458E+00  7.49088022E+00
  12   12   12     Cl   17  --   1.97270515E+02  1.72786209E+01  2.49769637E+00  7.67126493E+00
  13   13   13     Cl   17  --   2.05784693E+02  1.72718510E+01  5.68821253E-01  7.51625653E+00
  14   14   14     Cl   17  --   2.06799921E+02  1.77827855E+01 -1.81607904E+00  7.50578085E+00
  15   15   15     Cl   17  --   2.27960996E+02  1.71879587E+01 -1.13403904E+00  7.52287221E+00
  16   16   16     Cl   17  --   2.11091704E+02  2.07748224E+01  3.26490004E+00  7.51063053E+00
  17   17   17     Cl   17  --   2.14199596E+02  1.69817147E+01  2.19825305E-01  7.50045619E+00
  18   18   18     Cl   17  --   2.09937864E+02  1.72728512E+01 -3.22744228E-01  7.50730840E+00
  19   19   19     Cl   17  --   1.96505759E+02  1.82374411E+01  8.28028751E-01  7.65702008E+00
  20   20   20     Cl   17  --   2.15282710E+02  1.70958741E+01  4.49891907E-02  7.50008927E+00
  21   21   21     Cl   17  --   1.98893804E+02  1.88072060E+01 -5.82144307E-01  7.63626652E+00
  22   22   22     Cl   17  --   2.06872957E+02  1.87688605E+01  6.32628710E-01  7.54087179E+00
  23   23   23     Cl   17  --   2.11215110E+02  1.71478056E+01  1.17266216E-01  7.52199966E+00
  24   24   24     Cl   17  --   2.02526584E+02  1.73737921E+01  6.82317426E-01  7.50920391E+00
  25   25   25     Cl   17  --   2.25644493E+02  1.72480283E+01 -8.93521497E-01  7.50529039E+00
  26   26   26     Cl   17  --   2.21784412E+02  1.73638507E+01 -2.36444123E+00  7.49958631E+00
  27   27   27     Cl   17  --   2.39981365E+02  1.72086998E+01 -1.24496244E+00  7.52542899E+00
  28   28   28     K    19  --   1.46333792E+02  1.83426868E+01  1.19615716E+00  8.12763607E+00
  29   29   29     K    19  --   1.46963276E+02  1.82703791E+01 -9.88675851E-01  8.13034034E+00
  30   30   30     K    19  --   1.49328889E+02  1.76602413E+01 -8.37931442E-01  8.12455110E+00
  31   31   31     K    19  --   1.49771612E+02  1.77286500E+01  1.58692670E-01  8.12396690E+00
  32   32   32     Cs   55  --   2.55135602E+02  5.20087190E+01  2.52802289E+00  8.11827615E+00
  33   33   33     Cs   55  --   2.45238797E+02  5.25601313E+01  6.28148918E-01  8.11990514E+00
  34   34   34     Cs   55  --   2.42520557E+02  5.20842312E+01  4.94209424E-02  8.12995178E+00
  35   35   35     Au   79  --   1.89834457E+02  7.48493680E+01  1.21923356E+00  1.87179918E+01
  36   36   36     Au   79  --   2.09089822E+02  7.31488183E+01  1.65716141E-01  1.86930427E+01
  37   37   37     Hg   80  --   1.57927360E+02  7.45007800E+01  3.60305860E-01  1.91298244E+01
  38   38   38     Hg   80  --   1.55514006E+02  8.21797910E+01 -2.81817546E+00  1.91241848E+01
  39   39   39     Hg   80  --   1.50836806E+02  7.26626010E+01  1.32324000E-01  1.91070556E+01
  40   40   40     Hg   80  --   1.49650079E+02  7.88439164E+01  3.30708769E+00  1.91255785E+01
  41   41   41     Hg   80  --   1.51404468E+02  1.02910524E+02  1.36986479E+01  1.91247016E+01
  42   42   42     Hg   80  --   1.66548862E+02  7.59384846E+01 -3.33304176E-01  1.91467737E+01
  43   43   43     Hg   80  --   1.59914455E+02  7.26397008E+01 -1.86059920E-01  1.91466579E+01
  44   44   44     Hg   80  --   1.53234418E+02  7.42328083E+01 -5.73895717E-01  1.91499848E+01
  45   45   45     Hg   80  --   1.49766014E+02  7.70616515E+01  4.34668182E-01  1.91530559E+01
------------------------------------------------------------------------------------------------
  Sum                            8.80700236E+03  1.56557876E+03 -2.83173485E-12  4.70000000E+02
```

critic2 took 13.2 s, reading the grids included, with 16 threads (Intel(R) Xeon(R) Processor).

The basins hold 470.000 of the cell's 470 valence electrons, and fill 1305.06 of its 1305.06 Å³. An atom's charge is the valence count that the calculation gives it, less the electrons N in its basin. Its radius is that of a sphere of the basin's volume.

| Site | Atoms | Fractional position | Valence | N | Charge (e) | Volume (Å³) | Radius (Å) |
| --- | --- | --- | --- | --- | --- | --- | --- |
| Cs1 | 1 | 0.128 0.372 0.766 | 9 | 8.118 | +0.882 | 37.81 | 2.08 |
| Cs2 | 1 | 0.583 0.676 0.336 | 9 | 8.120 | +0.880 | 36.34 | 2.05 |
| Cs3 | 1 | 0.280 0.804 0.631 | 9 | 8.130 | +0.870 | 35.94 | 2.05 |
| K1 | 1 | 0.706 0.103 0.179 | 9 | 8.128 | +0.872 | 21.68 | 1.73 |
| K2 | 1 | 0.950 0.593 0.066 | 9 | 8.130 | +0.870 | 21.78 | 1.73 |
| K3 | 1 | 0.021 0.968 0.932 | 9 | 8.125 | +0.875 | 22.13 | 1.74 |
| K4 | 1 | 0.474 0.256 0.477 | 9 | 8.124 | +0.876 | 22.19 | 1.74 |
| Hg1 | 1 | 0.628 0.381 0.778 | 20 | 19.130 | +0.870 | 23.40 | 1.77 |
| Hg2 | 1 | 0.255 0.965 0.204 | 20 | 19.124 | +0.876 | 23.04 | 1.77 |
| Hg3 | 1 | 0.420 0.706 0.010 | 20 | 19.107 | +0.893 | 22.35 | 1.75 |
| Hg4 | 1 | 0.336 0.354 0.091 | 20 | 19.126 | +0.874 | 22.18 | 1.74 |
| Hg5 | 1 | 0.834 0.042 0.567 | 20 | 19.125 | +0.875 | 22.44 | 1.75 |
| Hg6 | 1 | 0.043 0.867 0.381 | 20 | 19.147 | +0.853 | 24.68 | 1.81 |
| Hg7 | 1 | 0.955 0.406 0.449 | 20 | 19.147 | +0.853 | 23.70 | 1.78 |
| Hg8 | 1 | 0.499 0.101 0.910 | 20 | 19.150 | +0.850 | 22.71 | 1.76 |
| Hg9 | 1 | 0.769 0.655 0.641 | 20 | 19.153 | +0.847 | 22.19 | 1.74 |
| Au1 | 1 | 0.658 0.891 0.780 | 19 | 18.718 | +0.282 | 28.13 | 1.89 |
| Au2 | 1 | 0.089 0.448 0.281 | 19 | 18.693 | +0.307 | 30.98 | 1.95 |
| Cl1 | 1 | 0.908 0.713 0.498 | 7 | 7.651 | -0.651 | 27.97 | 1.88 |
| Cl2 | 1 | 0.375 0.031 0.058 | 7 | 7.653 | -0.653 | 28.56 | 1.90 |
| Cl3 | 1 | 0.269 0.297 0.294 | 7 | 7.521 | -0.521 | 33.66 | 2.00 |
| Cl4 | 1 | 0.914 0.602 0.259 | 7 | 7.516 | -0.516 | 28.53 | 1.90 |
| Cl5 | 1 | 0.007 0.944 0.137 | 7 | 7.542 | -0.542 | 33.84 | 2.01 |
| Cl6 | 1 | 0.836 0.500 0.868 | 7 | 7.493 | -0.493 | 32.93 | 1.99 |
| Cl7 | 1 | 0.480 0.013 0.299 | 7 | 7.524 | -0.524 | 30.03 | 1.93 |
| Cl8 | 1 | 0.810 0.082 0.760 | 7 | 7.509 | -0.509 | 30.04 | 1.93 |
| Cl9 | 1 | 0.267 0.778 0.408 | 7 | 7.487 | -0.487 | 30.32 | 1.93 |
| Cl10 | 1 | 0.434 0.253 0.677 | 7 | 7.489 | -0.489 | 31.54 | 1.96 |
| Cl11 | 1 | 0.850 0.007 0.357 | 7 | 7.491 | -0.491 | 31.37 | 1.96 |
| Cl12 | 1 | 0.808 0.350 0.607 | 7 | 7.671 | -0.671 | 29.23 | 1.91 |
| Cl13 | 1 | 0.538 0.591 0.553 | 7 | 7.516 | -0.516 | 30.49 | 1.94 |
| Cl14 | 1 | 0.584 0.965 0.531 | 7 | 7.506 | -0.506 | 30.64 | 1.94 |
| Cl15 | 1 | 0.092 0.300 0.023 | 7 | 7.523 | -0.523 | 33.78 | 2.01 |
| Cl16 | 1 | 0.090 0.084 0.579 | 7 | 7.511 | -0.511 | 31.28 | 1.95 |
| Cl17 | 1 | 0.581 0.399 0.157 | 7 | 7.500 | -0.500 | 31.74 | 1.96 |
| Cl18 | 1 | 0.987 0.731 0.740 | 7 | 7.507 | -0.507 | 31.11 | 1.95 |
| Cl19 | 1 | 0.285 0.661 0.162 | 7 | 7.657 | -0.657 | 29.12 | 1.91 |
| Cl20 | 1 | 0.510 0.703 0.806 | 7 | 7.500 | -0.500 | 31.90 | 1.97 |
| Cl21 | 1 | 0.451 0.402 0.925 | 7 | 7.636 | -0.636 | 29.47 | 1.92 |
| Cl22 | 1 | 0.179 0.681 0.933 | 7 | 7.541 | -0.541 | 30.66 | 1.94 |
| Cl23 | 1 | 0.267 0.042 0.823 | 7 | 7.522 | -0.522 | 31.30 | 1.95 |
| Cl24 | 1 | 0.723 0.342 0.365 | 7 | 7.509 | -0.509 | 30.01 | 1.93 |
| Cl25 | 1 | 0.740 0.139 0.986 | 7 | 7.505 | -0.505 | 33.44 | 2.00 |
| Cl26 | 1 | 0.187 0.434 0.533 | 7 | 7.500 | -0.500 | 32.86 | 1.99 |
| Cl27 | 1 | 0.663 0.765 0.080 | 7 | 7.525 | -0.525 | 35.56 | 2.04 |

For an error bar the charges were found again in r²SCAN with lighter settings: 500 eV, a 2×2×1 mesh, a grid of 120×120×192 points and no rVV10.

```
* Integrated atomic properties
# Integrable properties 1 to 4
# Id   cp   ncp   Name  Z   mult     Volume            Pop             Lap          electrons
  1    1    1      Cl   17  --   1.88747198E+02  1.71269049E+01  1.96470643E+00  7.65199039E+00
  2    2    2      Cl   17  --   1.92730799E+02  1.79942278E+01 -2.00474961E-01  7.65476326E+00
  3    3    3      Cl   17  --   2.27232856E+02  1.68425906E+01 -1.01638612E+00  7.52349452E+00
  4    4    4      Cl   17  --   1.92456162E+02  1.69511337E+01 -1.44817053E+00  7.51716196E+00
  5    5    5      Cl   17  --   2.28299948E+02  1.75120107E+01 -1.00111111E+01  7.54252097E+00
  6    6    6      Cl   17  --   2.22154282E+02  1.73726754E+01 -4.48407097E-01  7.49371139E+00
  7    7    7      Cl   17  --   2.02578292E+02  1.66870342E+01  1.04659693E+00  7.52487951E+00
  8    8    8      Cl   17  --   2.02609564E+02  1.84141020E+01  1.08918033E+01  7.50982746E+00
  9    9    9      Cl   17  --   2.04537972E+02  1.73329780E+01 -1.56345946E+00  7.48776352E+00
  10   10   10     Cl   17  --   2.12756459E+02  1.77537783E+01  5.22693713E-01  7.48974955E+00
  11   11   11     Cl   17  --   2.11595413E+02  1.71771447E+01  1.59247911E+01  7.49171581E+00
  12   12   12     Cl   17  --   1.97250543E+02  1.77803381E+01 -8.74638217E-01  7.67270891E+00
  13   13   13     Cl   17  --   2.05843836E+02  1.73537114E+01 -4.67542360E-01  7.51717078E+00
  14   14   14     Cl   17  --   2.06754144E+02  1.87617872E+01 -1.09197939E+01  7.50632261E+00
  15   15   15     Cl   17  --   2.28035131E+02  1.73620587E+01 -9.40088543E-01  7.52408142E+00
  16   16   16     Cl   17  --   2.11202053E+02  1.86794380E+01 -6.45962450E+00  7.51168052E+00
  17   17   17     Cl   17  --   2.14128756E+02  1.80792677E+01  3.07881831E-01  7.50124997E+00
  18   18   18     Cl   17  --   2.09921113E+02  1.71444684E+01  1.94647464E+00  7.50813643E+00
  19   19   19     Cl   17  --   1.96433239E+02  1.79106305E+01  3.55080959E-01  7.65837039E+00
  20   20   20     Cl   17  --   2.15233332E+02  1.70845806E+01  2.87681746E+00  7.50178202E+00
  21   21   21     Cl   17  --   1.98773986E+02  1.73425899E+01 -4.53509004E-01  7.63744205E+00
  22   22   22     Cl   17  --   2.06842857E+02  1.70134634E+01  1.39374957E-01  7.54200237E+00
  23   23   23     Cl   17  --   2.11146256E+02  2.36884902E+01  5.44551285E-01  7.52275557E+00
  24   24   24     Cl   17  --   2.02481329E+02  1.85766186E+01 -6.51017928E-04  7.50978700E+00
  25   25   25     Cl   17  --   2.25526068E+02  1.70819302E+01  9.20444842E-01  7.50634029E+00
  26   26   26     Cl   17  --   2.21760600E+02  1.72981592E+01 -2.26602738E+00  7.50020048E+00
  27   27   27     Cl   17  --   2.40154494E+02  1.68828930E+01 -3.35926917E-01  7.52672145E+00
  28   28   28     K    19  --   1.46408751E+02  1.73539388E+01 -9.54060827E-01  8.12613066E+00
  29   29   29     K    19  --   1.47101541E+02  1.89446588E+01  8.37265289E-01  8.12899279E+00
  30   30   30     K    19  --   1.49480188E+02  1.76839761E+01 -1.12075271E+00  8.12323864E+00
  31   31   31     K    19  --   1.49899157E+02  1.75961716E+01 -2.14290541E-01  8.12227277E+00
  32   32   32     Cs   55  --   2.55231517E+02  5.20279978E+01  2.04242895E+00  8.11659921E+00
  33   33   33     Cs   55  --   2.45343490E+02  5.28239266E+01  1.06399411E+00  8.11844781E+00
  34   34   34     Cs   55  --   2.42524910E+02  5.15652187E+01 -8.93649340E-01  8.12798105E+00
  35   35   35     Au   79  --   1.89881539E+02  1.07628113E+02  5.12325899E+00  1.87171652E+01
  36   36   36     Au   79  --   2.09014170E+02  7.87599355E+01 -9.81795536E-01  1.86915773E+01
  37   37   37     Hg   80  --   1.57958745E+02  7.23301722E+01  4.37871429E-02  1.91281785E+01
  38   38   38     Hg   80  --   1.55549384E+02  7.44954397E+01  1.48412640E+00  1.91226661E+01
  39   39   39     Hg   80  --   1.50841733E+02  7.44881069E+01 -1.17621597E+00  1.91053374E+01
  40   40   40     Hg   80  --   1.49672305E+02  7.18570366E+01 -2.35253718E-02  1.91238574E+01
  41   41   41     Hg   80  --   1.51392299E+02  1.16010960E+02 -1.59820250E+01  1.91227596E+01
  42   42   42     Hg   80  --   1.66537602E+02  1.07365908E+02  7.44146239E+00  1.91451127E+01
  43   43   43     Hg   80  --   1.59907655E+02  7.51879438E+01  1.10638178E+00  1.91451249E+01
  44   44   44     Hg   80  --   1.53331351E+02  8.35589577E+01 -1.77797172E-01  1.91487312E+01
  45   45   45     Hg   80  --   1.49739335E+02  7.32386262E+01  2.34600106E+00  1.91514858E+01
------------------------------------------------------------------------------------------------
  Sum                            8.80700236E+03  1.64212209E+03 -3.52207152E-12  4.69999990E+02
```

critic2 took 5.0 s, reading the grids included, with 16 threads (Intel(R) Xeon(R) Processor).

Then they were found with those settings in the hybrid HSE06.

```
       N       E                     dE             d eps       ncg     rms          rms(c)
DAV:   1    -0.147589897913E+03   -0.14759E+03   -0.51794E+00  2670   0.113E+01    0.218E+01
DAV:   2    -0.147668669300E+03   -0.78771E-01   -0.58359E-01  3465   0.302E+00    0.188E+01
DAV:   3    -0.147664381103E+03    0.42882E-02   -0.47249E-02  3705   0.930E-01    0.150E+01
DAV:   4    -0.147660280065E+03    0.41010E-02   -0.83078E-03  2370   0.392E-01    0.114E+01
DAV:   5    -0.147658990422E+03    0.12896E-02   -0.26617E-03  1440   0.256E-01    0.862E+00
DAV:   6    -0.147658669104E+03    0.32132E-03   -0.29881E-03  1635   0.271E-01    0.658E+00
DAV:   7    -0.147658664737E+03    0.43667E-05   -0.15479E-03  1200   0.243E-01    0.498E+00
DAV:   8    -0.147658743044E+03   -0.78307E-04   -0.13254E-03  1200   0.248E-01    0.383E+00
DAV:   9    -0.147658858677E+03   -0.11563E-03   -0.11718E-03  1200   0.217E-01    0.291E+00
DAV:  10    -0.147658962181E+03   -0.10350E-03   -0.89764E-04  1200   0.223E-01    0.226E+00
DAV:  11    -0.147659054999E+03   -0.92818E-04   -0.75063E-04  1200   0.170E-01    0.174E+00
DAV:  12    -0.147659117528E+03   -0.62530E-04   -0.49731E-04  1200   0.171E-01    0.135E+00
DAV:  13    -0.147659163063E+03   -0.45535E-04   -0.37181E-04  1200   0.125E-01    0.105E+00
DAV:  14    -0.147659192458E+03   -0.29394E-04   -0.25175E-04  1200   0.119E-01
   1 F= -.14765919E+03 E0= -.14765919E+03  d E =-.118292E-14
```

```
* Integrated atomic properties
# Integrable properties 1 to 4
# Id   cp   ncp   Name  Z   mult     Volume            Pop             Lap          electrons
  1    1    1      Cl   17  --   1.89438569E+02  1.71401537E+01  1.59374654E+00  7.66552655E+00
  2    2    2      Cl   17  --   1.93356159E+02  1.80076680E+01 -2.57010067E-01  7.66779306E+00
  3    3    3      Cl   17  --   2.28244354E+02  1.68567313E+01 -1.02357222E+00  7.53752088E+00
  4    4    4      Cl   17  --   1.92857940E+02  1.69611687E+01 -1.27570264E+00  7.52700100E+00
  5    5    5      Cl   17  --   2.28512218E+02  1.75190592E+01 -6.92237157E+00  7.54921313E+00
  6    6    6      Cl   17  --   2.22451851E+02  1.73800579E+01 -4.22581668E-01  7.50141943E+00
  7    7    7      Cl   17  --   2.02670685E+02  1.66939903E+01  1.00625934E+00  7.53159639E+00
  8    8    8      Cl   17  --   2.03308347E+02  1.84269764E+01  1.21050846E+01  7.52261520E+00
  9    9    9      Cl   17  --   2.05059529E+02  1.73420666E+01 -1.47404187E+00  7.49716132E+00
  10   10   10     Cl   17  --   2.13086769E+02  1.77609192E+01  7.82397129E-01  7.49754983E+00
  11   11   11     Cl   17  --   2.12292694E+02  1.71877019E+01  1.55495194E+01  7.50278029E+00
  12   12   12     Cl   17  --   1.97990054E+02  1.77947369E+01 -6.00019901E-01  7.68748129E+00
  13   13   13     Cl   17  --   2.06112205E+02  1.73604044E+01 -4.62850346E-01  7.52420164E+00
  14   14   14     Cl   17  --   2.07080660E+02  1.87692917E+01 -8.45549702E+00  7.51441355E+00
  15   15   15     Cl   17  --   2.28410049E+02  1.73692925E+01 -9.33320447E-01  7.53095206E+00
  16   16   16     Cl   17  --   2.11762352E+02  1.86883715E+01 -6.31921445E+00  7.52141191E+00
  17   17   17     Cl   17  --   2.14328475E+02  1.80864429E+01  2.99433614E-01  7.50811213E+00
  18   18   18     Cl   17  --   2.10215738E+02  1.71518230E+01  1.93139227E+00  7.51576293E+00
  19   19   19     Cl   17  --   1.97130386E+02  1.79251043E+01  3.35584137E-01  7.67235062E+00
  20   20   20     Cl   17  --   2.16205014E+02  1.70984317E+01  2.33694701E+00  7.51547172E+00
  21   21   21     Cl   17  --   1.99456826E+02  1.73583725E+01 -3.24650756E-01  7.65315347E+00
  22   22   22     Cl   17  --   2.06925224E+02  1.70204792E+01  1.51179721E-01  7.54871034E+00
  23   23   23     Cl   17  --   2.11397813E+02  2.36947359E+01  5.24989617E-01  7.52911844E+00
  24   24   24     Cl   17  --   2.02667120E+02  1.85831767E+01  3.95498473E-02  7.51668841E+00
  25   25   25     Cl   17  --   2.25736903E+02  1.70892078E+01  8.12401577E-01  7.51329495E+00
  26   26   26     Cl   17  --   2.22042351E+02  1.73051219E+01 -2.19818809E+00  7.50788496E+00
  27   27   27     Cl   17  --   2.40505255E+02  1.68900927E+01 -5.19423080E-01  7.53366718E+00
  28   28   28     K    19  --   1.46855878E+02  1.73536211E+01 -8.95968367E-01  8.12547801E+00
  29   29   29     K    19  --   1.47452836E+02  1.89446890E+01  8.02087909E-01  8.12826700E+00
  30   30   30     K    19  --   1.49978815E+02  1.76835827E+01 -9.31722313E-01  8.12233310E+00
  31   31   31     K    19  --   1.50366055E+02  1.75957659E+01 -1.84032748E-01  8.12209533E+00
  32   32   32     Cs   55  --   2.54929365E+02  5.20252879E+01  2.02539180E+00  8.11411819E+00
  33   33   33     Cs   55  --   2.44989519E+02  5.28212490E+01  9.23664589E-01  8.11545853E+00
  34   34   34     Cs   55  --   2.42106364E+02  5.15622007E+01 -8.58886131E-01  8.12528352E+00
  35   35   35     Au   79  --   1.89017793E+02  1.07618880E+02  2.77019552E+00  1.87094567E+01
  36   36   36     Au   79  --   2.07785958E+02  7.87497087E+01 -1.18961920E+00  1.86814715E+01
  37   37   37     Hg   80  --   1.56727449E+02  7.23043018E+01  1.15644265E-01  1.91023668E+01
  38   38   38     Hg   80  --   1.54281564E+02  7.44699594E+01  1.24248935E+00  1.90967636E+01
  39   39   39     Hg   80  --   1.49623909E+02  7.44620731E+01 -6.32241571E-01  1.90788180E+01
  40   40   40     Hg   80  --   1.48539304E+02  7.18319718E+01  2.29760440E-01  1.90984036E+01
  41   41   41     Hg   80  --   1.50222800E+02  1.15985489E+02 -1.73601607E+01  1.90973443E+01
  42   42   42     Hg   80  --   1.65309580E+02  1.07341454E+02  4.13286194E+00  1.91207563E+01
  43   43   43     Hg   80  --   1.58588097E+02  7.51609323E+01  1.48022661E+00  1.91183065E+01
  44   44   44     Hg   80  --   1.52243719E+02  8.35336565E+01 -4.47666543E-01  1.91232858E+01
  45   45   45     Hg   80  --   1.48737810E+02  7.32143670E+01  2.49793442E+00  1.91271301E+01
------------------------------------------------------------------------------------------------
  Sum                            8.80700236E+03  1.64212077E+03 -2.08375539E-11  4.69999990E+02
```

The error bar is the root of the sum of the squares of the two changes in each element's mean. It covers the settings and the choice between these two functionals, and not the choice of how to divide space.

| Element | First run (e) | Lighter settings (e) | HSE06 (e) | ± |
| --- | --- | --- | --- | --- |
| Cs | +0.877 | +0.879 | +0.882 | 0.003 |
| K | +0.873 | +0.875 | +0.875 | 0.002 |
| Hg | +0.866 | +0.867 | +0.893 | 0.026 |
| Au | +0.294 | +0.296 | +0.305 | 0.009 |
| Cl | -0.537 | -0.538 | -0.548 | 0.010 |

Hirshfeld's rule divides space otherwise. It shares the density at each point among the atoms in proportion to their free, neutral densities, and usually gives smaller charges. Here it was applied to the smooth valence density of the first run.

```
* Integrated atomic properties
# Integrable properties 1 to 4
# Id   cp   ncp   Name  Z   mult     Volume            Pop             Lap          electrons
  1    1    1      Cl   17  --   1.55111490E+02  1.69597049E+01 -7.81771408E-01  7.27795176E+00
  2    2    2      Cl   17  --   1.55735094E+02  1.72422761E+01 -8.03332622E-01  7.26551269E+00
  3    3    3      Cl   17  --   1.78656139E+02  1.69792417E+01 -4.91718345E-01  7.19630120E+00
  4    4    4      Cl   17  --   1.59133018E+02  1.71390377E+01 -5.38641279E-01  7.17116056E+00
  5    5    5      Cl   17  --   1.78604571E+02  1.89478061E+01 -7.08201142E-01  7.16888983E+00
  6    6    6      Cl   17  --   1.78463790E+02  1.70168419E+01 -5.52204383E-01  7.16767803E+00
  7    7    7      Cl   17  --   1.65937770E+02  1.85081005E+01 -6.60979712E-01  7.17195224E+00
  8    8    8      Cl   17  --   1.66087878E+02  1.69235636E+01 -5.21462649E-01  7.17733708E+00
  9    9    9      Cl   17  --   1.68850681E+02  1.71720088E+01 -5.62303782E-01  7.16529497E+00
  10   10   10     Cl   17  --   1.74637260E+02  1.66048248E+01 -5.68977246E-01  7.15900199E+00
  11   11   11     Cl   17  --   1.72444565E+02  1.68432635E+01 -5.56829512E-01  7.16233322E+00
  12   12   12     Cl   17  --   1.59942959E+02  1.69006515E+01 -8.01794729E-01  7.29510630E+00
  13   13   13     Cl   17  --   1.68696863E+02  1.69230505E+01 -6.44404897E-01  7.17018029E+00
  14   14   14     Cl   17  --   1.70932263E+02  1.74446817E+01 -6.01636010E-01  7.17025384E+00
  15   15   15     Cl   17  --   1.80064148E+02  1.68266061E+01 -6.42061211E-01  7.16425684E+00
  16   16   16     Cl   17  --   1.71849430E+02  2.04397766E+01 -6.29946429E-01  7.17773926E+00
  17   17   17     Cl   17  --   1.75331305E+02  1.66553561E+01 -5.62606420E-01  7.17647707E+00
  18   18   18     Cl   17  --   1.71107462E+02  1.69312514E+01 -6.28736854E-01  7.16822596E+00
  19   19   19     Cl   17  --   1.60437063E+02  1.78617726E+01 -7.94573919E-01  7.28329827E+00
  20   20   20     Cl   17  --   1.75069524E+02  1.67884464E+01 -4.66596595E-01  7.19385340E+00
  21   21   21     Cl   17  --   1.63284298E+02  1.84582343E+01 -7.25189846E-01  7.28865831E+00
  22   22   22     Cl   17  --   1.67618215E+02  1.84046500E+01 -6.92798622E-01  7.17949896E+00
  23   23   23     Cl   17  --   1.72470020E+02  1.67952987E+01 -6.59096900E-01  7.17220076E+00
  24   24   24     Cl   17  --   1.66849207E+02  1.70235598E+01 -6.33924636E-01  7.16181537E+00
  25   25   25     Cl   17  --   1.79503554E+02  1.69096895E+01 -5.94857914E-01  7.16942956E+00
  26   26   26     Cl   17  --   1.78214766E+02  1.70260147E+01 -6.09505214E-01  7.16420672E+00
  27   27   27     Cl   17  --   1.86132539E+02  1.68538406E+01 -6.35657669E-01  7.17312209E+00
  28   28   28     K    19  --   2.65172446E+02  1.90688893E+01  1.93886514E+00  8.84622073E+00
  29   29   29     K    19  --   2.67613238E+02  1.89855949E+01  1.90120639E+00  8.83800909E+00
  30   30   30     K    19  --   2.62312610E+02  1.83727102E+01  1.90191433E+00  8.82951148E+00
  31   31   31     K    19  --   2.66495104E+02  1.84494178E+01  1.92372283E+00  8.83700818E+00
  32   32   32     Cs   55  --   3.60013080E+02  5.27464247E+01  2.16556998E+00  8.84930715E+00
  33   33   33     Cs   55  --   3.44310711E+02  5.33128053E+01  2.22466440E+00  8.86562473E+00
  34   34   34     Cs   55  --   3.50274216E+02  5.28326846E+01  2.19923469E+00  8.87138536E+00
  35   35   35     Au   79  --   1.92106729E+02  7.49974787E+01 -2.85059182E-01  1.88668507E+01
  36   36   36     Au   79  --   2.07692313E+02  7.33191249E+01 -2.30550671E-01  1.88638600E+01
  37   37   37     Hg   80  --   1.93473003E+02  7.49331524E+01  3.56733362E-01  1.95608746E+01
  38   38   38     Hg   80  --   1.89598516E+02  8.26227706E+01  3.78551390E-01  1.95660340E+01
  39   39   39     Hg   80  --   1.87676804E+02  7.31238218E+01  4.51807620E-01  1.95670006E+01
  40   40   40     Hg   80  --   1.83314501E+02  7.92914544E+01  3.80615217E-01  1.95719160E+01
  41   41   41     Hg   80  --   1.84360091E+02  1.03358597E+02  3.90047854E-01  1.95716065E+01
  42   42   42     Hg   80  --   1.95100330E+02  7.63644642E+01  3.02189712E-01  1.95714776E+01
  43   43   43     Hg   80  --   1.93091937E+02  7.30660476E+01  3.63365340E-01  1.95717597E+01
  44   44   44     Hg   80  --   1.83596533E+02  7.46610704E+01  3.62723118E-01  1.95769638E+01
  45   45   45     Hg   80  --   1.79634325E+02  7.74927025E+01  3.44208435E-01  1.95828528E+01
------------------------------------------------------------------------------------------------
  Sum                            8.80700236E+03  1.56557876E+03  1.48987689E-09  4.70000000E+02
```

critic2 took 28.1 s, reading the grids included, with 16 threads (Intel(R) Xeon(R) Processor).

| Element | Valence | Mean N | Hirshfeld charge (e) | Bader charge (e) |
| --- | --- | --- | --- | --- |
| Cs | 9 | 8.862 | +0.138 | +0.877 |
| K | 9 | 8.838 | +0.162 | +0.873 |
| Hg | 20 | 19.571 | +0.429 | +0.866 |
| Au | 19 | 18.865 | +0.135 | +0.294 |
| Cl | 7 | 7.192 | -0.192 | -0.537 |

The nominal charges are oxidation states that were assumed with the composition, and not calculated, so they need not be this structure's. Against them the mean Bader charges are Cs +0.88 for +1 (88%), K +0.87 for +1 (87%), Hg +0.87 for +2 (43%), Au +0.29 for +1 (29%) and Cl -0.54 for -1 (54%).

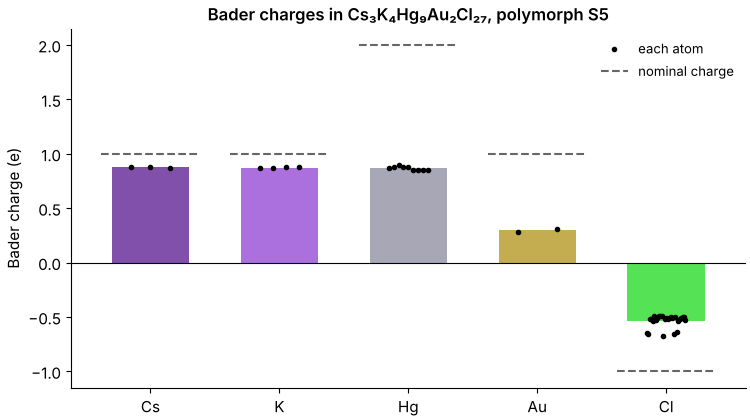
The Bader charge of each atom (dots) and each element's mean (bars), with the assumed nominal charges (dashed).

Neighbours are pairs with no third atom in the sphere that they span, and within 1.2 times either atom's nearest distance, with each distance scaled by the two covalent radii. A contact with under a fifth of the density of the densest one between the same elements is left out, as is one whose line dips twice. Along each pair's straight line the density of all electrons was interpolated, and its least value found. That lies close to the bond critical point of an unbent bond. It is low where closed shells touch, and higher where electrons are shared. Its place divides the distance into two radii.

| Pair | Distance (Å) | In the cell | Least density (e/Å³) | First radius (Å) | Second radius (Å) |
| --- | --- | --- | --- | --- | --- |
| Au2–Cl3 | 2.272 | 1 | 0.741 | 1.14 | 1.14 |
| Au1–Cl20 | 2.282 | 1 | 0.729 | 1.14 | 1.14 |
| Au2–Cl4 | 2.289 | 1 | 0.709 | 1.14 | 1.14 |
| Au1–Cl8 | 2.296 | 1 | 0.701 | 1.15 | 1.15 |
| Hg1–Cl6 | 2.309 | 1 | 0.698 | 1.15 | 1.15 |
| Hg1–Cl10 | 2.315 | 1 | 0.692 | 1.16 | 1.16 |
| Hg6–Cl9 | 2.315 | 1 | 0.690 | 1.16 | 1.16 |
| Hg6–Cl11 | 2.327 | 1 | 0.675 | 1.16 | 1.16 |
| Hg4–Cl17 | 2.332 | 1 | 0.668 | 1.17 | 1.17 |
| Hg5–Cl14 | 2.334 | 1 | 0.664 | 1.17 | 1.17 |
| Hg7–Cl26 | 2.337 | 1 | 0.662 | 1.17 | 1.17 |
| Hg7–Cl24 | 2.345 | 1 | 0.649 | 1.17 | 1.17 |
| Hg4–Cl15 | 2.346 | 1 | 0.648 | 1.17 | 1.17 |
| Hg5–Cl16 | 2.348 | 1 | 0.643 | 1.17 | 1.17 |
| Hg3–Cl27 | 2.351 | 1 | 0.640 | 1.18 | 1.18 |
| Hg9–Cl18 | 2.353 | 1 | 0.640 | 1.18 | 1.18 |
| Hg9–Cl13 | 2.354 | 1 | 0.637 | 1.18 | 1.18 |
| Hg8–Cl25 | 2.355 | 1 | 0.636 | 1.18 | 1.18 |
| Hg2–Cl7 | 2.361 | 1 | 0.627 | 1.18 | 1.18 |
| Hg8–Cl23 | 2.361 | 1 | 0.627 | 1.18 | 1.18 |
| Hg2–Cl5 | 2.368 | 1 | 0.616 | 1.18 | 1.18 |
| Hg3–Cl22 | 2.370 | 1 | 0.615 | 1.19 | 1.19 |
| Hg2–Cl2 | 2.789 | 1 | 0.251 | 1.39 | 1.39 |
| Hg9–Cl1 | 2.822 | 1 | 0.236 | 1.41 | 1.41 |
| Hg2–Cl19 | 2.839 | 1 | 0.231 | 1.42 | 1.42 |
| Hg8–Cl21 | 2.853 | 1 | 0.225 | 1.43 | 1.43 |
| Hg9–Cl12 | 2.856 | 1 | 0.221 | 1.43 | 1.43 |
| Hg8–Cl2 | 2.862 | 1 | 0.216 | 1.43 | 1.43 |
| Hg6–Cl1 | 2.867 | 1 | 0.215 | 1.43 | 1.43 |
| Hg5–Cl12 | 2.873 | 1 | 0.214 | 1.44 | 1.44 |
| Hg3–Cl19 | 2.887 | 1 | 0.212 | 1.44 | 1.44 |
| Hg7–Cl1 | 2.909 | 1 | 0.200 | 1.45 | 1.45 |
| Hg4–Cl2 | 3.026 | 1 | 0.159 | 1.51 | 1.51 |
| Hg3–Cl2 | 3.066 | 1 | 0.147 | 1.53 | 1.53 |
| Hg7–Au2 | 3.091 | 1 | 0.180 | 1.51 | 1.58 |
| Hg9–Au1 | 3.114 | 1 | 0.169 | 1.53 | 1.59 |
| Hg8–Au1 | 3.116 | 1 | 0.168 | 1.53 | 1.59 |
| K2–Cl4 | 3.032 | 1 | 0.101 | 1.43 | 1.61 |
| K2–Cl6 | 3.062 | 1 | 0.087 | 1.44 | 1.62 |
| K3–Cl23 | 3.108 | 1 | 0.084 | 1.46 | 1.65 |
| K2–Cl15 | 3.117 | 1 | 0.083 | 1.46 | 1.65 |
| K4–Cl13 | 3.126 | 1 | 0.080 | 1.47 | 1.66 |
| K1–Cl25 | 3.132 | 1 | 0.081 | 1.47 | 1.66 |
| K1–Cl17 | 3.146 | 1 | 0.078 | 1.48 | 1.67 |
| K3–Cl15 | 3.148 | 1 | 0.077 | 1.48 | 1.67 |
| K1–Cl7 | 3.149 | 1 | 0.078 | 1.48 | 1.67 |
| K3–Cl22 | 3.163 | 1 | 0.075 | 1.49 | 1.68 |
| K4–Cl10 | 3.179 | 1 | 0.072 | 1.49 | 1.68 |
| K4–Cl24 | 3.200 | 1 | 0.069 | 1.50 | 1.70 |
| K4–Cl14 | 3.200 | 1 | 0.070 | 1.50 | 1.70 |
| K1–Cl27 | 3.210 | 1 | 0.068 | 1.51 | 1.70 |
| K2–Cl27 | 3.217 | 1 | 0.064 | 1.51 | 1.71 |
| K2–Cl19 | 3.225 | 1 | 0.068 | 1.52 | 1.71 |
| K4–Cl7 | 3.225 | 1 | 0.065 | 1.52 | 1.71 |
| K1–Cl11 | 3.235 | 1 | 0.061 | 1.52 | 1.71 |
| K2–Cl5 | 3.243 | 1 | 0.064 | 1.52 | 1.72 |
| K3–Cl25 | 3.258 | 1 | 0.060 | 1.53 | 1.73 |
| K3–Cl5 | 3.265 | 1 | 0.061 | 1.53 | 1.73 |
| K1–Cl24 | 3.272 | 1 | 0.059 | 1.54 | 1.73 |
| K2–Cl22 | 3.310 | 1 | 0.056 | 1.56 | 1.75 |
| K3–Cl18 | 3.315 | 1 | 0.053 | 1.56 | 1.76 |
| K4–Cl3 | 3.324 | 1 | 0.052 | 1.56 | 1.76 |
| K1–Cl5 | 3.331 | 1 | 0.049 | 1.57 | 1.77 |
| K1–Cl2 | 3.336 | 1 | 0.053 | 1.53 | 1.80 |
| K4–Cl26 | 3.352 | 1 | 0.048 | 1.58 | 1.78 |
| K4–Cl12 | 3.432 | 1 | 0.044 | 1.58 | 1.85 |
| K3–Cl8 | 3.491 | 1 | 0.038 | 1.61 | 1.89 |
| K3–Cl2 | 3.549 | 1 | 0.034 | 1.63 | 1.92 |
| Cs3–Cl23 | 3.388 | 1 | 0.087 | 1.73 | 1.66 |
| Cs2–Cl9 | 3.389 | 1 | 0.080 | 1.76 | 1.63 |
| Cs3–Cl13 | 3.403 | 1 | 0.085 | 1.74 | 1.67 |
| Cs3–Cl9 | 3.404 | 1 | 0.086 | 1.74 | 1.67 |
| Cs2–Cl17 | 3.422 | 1 | 0.082 | 1.75 | 1.68 |
| Cs3–Cl16 | 3.429 | 1 | 0.081 | 1.75 | 1.68 |
| Cs1–Cl22 | 3.451 | 1 | 0.077 | 1.76 | 1.69 |
| Cs1–Cl10 | 3.462 | 1 | 0.076 | 1.77 | 1.70 |
| Cs3–Cl18 | 3.469 | 1 | 0.074 | 1.77 | 1.70 |
| Cs1–Cl6 | 3.471 | 1 | 0.074 | 1.77 | 1.70 |
| Cs2–Cl4 | 3.490 | 1 | 0.069 | 1.78 | 1.71 |
| Cs2–Cl7 | 3.503 | 1 | 0.069 | 1.79 | 1.72 |
| Cs3–Cl26 | 3.506 | 1 | 0.069 | 1.79 | 1.72 |
| Cs1–Cl16 | 3.525 | 1 | 0.067 | 1.80 | 1.73 |
| Cs3–Cl20 | 3.559 | 1 | 0.065 | 1.82 | 1.74 |
| Cs2–Cl24 | 3.560 | 1 | 0.062 | 1.82 | 1.74 |
| Cs1–Cl12 | 3.576 | 1 | 0.062 | 1.82 | 1.75 |
| Cs1–Cl21 | 3.585 | 1 | 0.061 | 1.83 | 1.76 |
| Cs2–Cl19 | 3.595 | 1 | 0.059 | 1.83 | 1.76 |
| Cs2–Cl1 | 3.617 | 1 | 0.058 | 1.84 | 1.77 |
| Cs2–Cl14 | 3.641 | 1 | 0.054 | 1.86 | 1.78 |
| Cs1–Cl23 | 3.658 | 1 | 0.051 | 1.87 | 1.79 |
| Cs2–Cl13 | 3.674 | 1 | 0.050 | 1.87 | 1.80 |
| Cs3–Cl1 | 3.735 | 1 | 0.046 | 1.90 | 1.83 |
| Cs3–Cl14 | 3.741 | 1 | 0.041 | 1.91 | 1.83 |
| Cs2–Cl11 | 3.757 | 1 | 0.043 | 1.92 | 1.84 |
| Cs1–Cl18 | 3.775 | 1 | 0.041 | 1.93 | 1.85 |
| Cs1–Cl8 | 3.830 | 1 | 0.032 | 1.99 | 1.84 |
| Cs1–Cl26 | 3.878 | 1 | 0.034 | 1.98 | 1.90 |
| Cs3–Au1 | 3.888 | 1 | 0.044 | 1.94 | 1.94 |
| K3–Au1 | 3.788 | 1 | 0.028 | 1.70 | 2.08 |
| Cs2–Hg6 | 4.404 | 1 | 0.022 | 2.16 | 2.25 |
| K2–K3 | 4.483 | 1 | 0.010 | 2.24 | 2.24 |

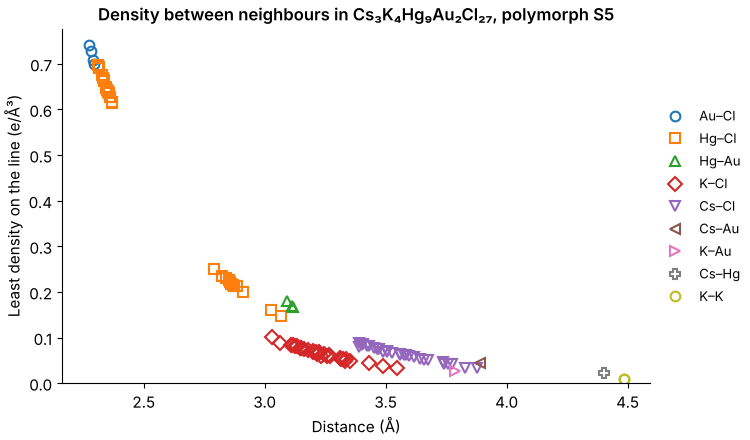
The least electron density on the straight line between each pair of neighbours, against their distance.

This is the density in e/Å³ along the densest contact of each pair of elements, against the share of the way from the first atom to the second.

| Share | Au–Cl, 2.27 Å | Hg–Cl, 2.31 Å | Hg–Au, 3.09 Å | K–Cl, 3.03 Å | Cs–Cl, 3.39 Å | Cs–Au, 3.89 Å | K–Au, 3.79 Å | Cs–Hg, 4.40 Å | K–K, 4.48 Å |
| --- | --- | --- | --- | --- | --- | --- | --- | --- | --- |
| 0.15 | 46.2 | 42.3 | 16.1 | 4.24 | 10.2 | 5.25 | 3.15 | 3.02 | 2.14 |
| 0.20 | 16.5 | 16.6 | 6.58 | 2.77 | 2.74 | 1.73 | 1.46 | 1.21 | 0.731 |
| 0.25 | 8.19 | 8.25 | 2.63 | 1.45 | 1.35 | 0.895 | 0.563 | 0.566 | 0.223 |
| 0.30 | 4.02 | 3.97 | 1.13 | 0.682 | 0.767 | 0.447 | 0.206 | 0.242 | 0.0689 |
| 0.35 | 2.04 | 1.98 | 0.539 | 0.314 | 0.414 | 0.211 | 0.0784 | 0.1 | 0.0249 |
| 0.40 | 1.17 | 1.13 | 0.294 | 0.157 | 0.218 | 0.1 | 0.0365 | 0.044 | 0.0133 |
| 0.45 | 0.825 | 0.789 | 0.2 | 0.104 | 0.122 | 0.0548 | 0.0277 | 0.0253 | 0.0104 |
| 0.50 | 0.741 | 0.698 | 0.181 | 0.109 | 0.0885 | 0.0438 | 0.0345 | 0.0223 | 0.00999 |
| 0.55 | 0.805 | 0.753 | 0.221 | 0.159 | 0.099 | 0.0549 | 0.0557 | 0.0283 | 0.0105 |
| 0.60 | 0.979 | 0.915 | 0.334 | 0.266 | 0.155 | 0.0926 | 0.103 | 0.0443 | 0.0135 |
| 0.65 | 1.25 | 1.17 | 0.594 | 0.461 | 0.281 | 0.179 | 0.202 | 0.0816 | 0.025 |
| 0.70 | 1.59 | 1.51 | 1.19 | 0.792 | 0.528 | 0.382 | 0.436 | 0.175 | 0.0689 |
| 0.75 | 1.93 | 1.85 | 2.64 | 1.29 | 0.964 | 0.932 | 1.06 | 0.448 | 0.223 |
| 0.80 | 2.67 | 2.52 | 6.3 | 1.88 | 1.6 | 2.59 | 2.91 | 1.38 | 0.731 |
| 0.85 | 8.3 | 7.67 | 15.4 | 2.75 | 2.27 | 7.88 | 8.58 | 5.09 | 2.13 |

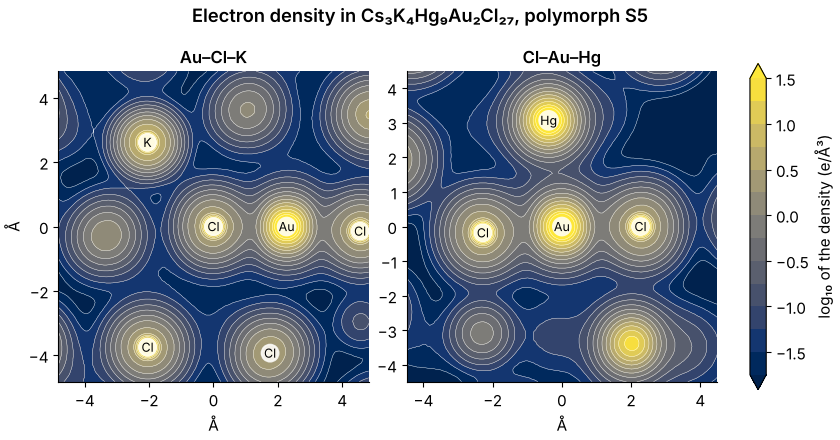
The density of all electrons in planes through Au–Cl–K and Cl–Au–Hg, with contours a quarter of a decade apart. Atoms within 0.35 Å of a plane are labelled.

The electron localisation function, ELF, is near 1 where electrons pair, 0.5 in a uniform gas, and near 0 between closed shells. It was found from the smooth valence orbitals on a grid of 56×56×96 points, so it is only qualitative near a nucleus, and means nothing inside the cores. These are its values along the same lines.

| Share | Au–Cl | Hg–Cl | Hg–Au | K–Cl | Cs–Cl | Cs–Au | K–Au | Cs–Hg | K–K |
| --- | --- | --- | --- | --- | --- | --- | --- | --- | --- |
| 0.25 | 0.57 | 0.55 | 0.51 | 0.86 | 0.91 | 0.90 | 0.80 | 0.88 | 0.62 |
| 0.30 | 0.47 | 0.46 | 0.43 | 0.79 | 0.89 | 0.85 | 0.56 | 0.77 | 0.19 |
| 0.35 | 0.34 | 0.35 | 0.33 | 0.49 | 0.82 | 0.70 | 0.15 | 0.42 | 0.02 |
| 0.40 | 0.23 | 0.26 | 0.23 | 0.14 | 0.57 | 0.31 | 0.02 | 0.07 | 0.01 |
| 0.45 | 0.21 | 0.24 | 0.14 | 0.03 | 0.16 | 0.05 | 0.01 | 0.01 | 0.01 |
| 0.50 | 0.33 | 0.34 | 0.14 | 0.07 | 0.05 | 0.03 | 0.04 | 0.01 | 0.01 |
| 0.55 | 0.57 | 0.56 | 0.22 | 0.38 | 0.09 | 0.07 | 0.13 | 0.02 | 0.01 |
| 0.60 | 0.76 | 0.73 | 0.33 | 0.73 | 0.42 | 0.18 | 0.24 | 0.05 | 0.01 |
| 0.65 | 0.83 | 0.80 | 0.39 | 0.85 | 0.76 | 0.28 | 0.31 | 0.11 | 0.02 |
| 0.70 | 0.83 | 0.80 | 0.45 | 0.90 | 0.87 | 0.35 | 0.37 | 0.19 | 0.18 |
| 0.75 | 0.77 | 0.75 | 0.52 | 0.90 | 0.90 | 0.43 | 0.45 | 0.29 | 0.61 |

| Pair | Mean ELF where the density is least |
| --- | --- |
| Au–Cl | 0.33 |
| Hg–Cl | 0.25 |
| Hg–Au | 0.12 |
| K–Cl | 0.02 |
| Cs–Cl | 0.03 |
| Cs–Au | 0.03 |
| K–Au | 0.01 |
| Cs–Hg | 0.01 |
| K–K | 0.01 |

Its maxima above 0.6 that lie over 0.45 Å from every nucleus mark bonding pairs, lone pairs, or the closed outer shell of an anion or a cation. One this close to a heavy atom can lie inside its core. In a void with almost no density the function is unreliable. Those over 0.5 Å beyond the nearest atom's covalent radius aren't listed. This is the highest beside each site.

| Nearest site | ELF | Fractional position | Distance (Å) | Next nearest | Its distance (Å) |
| --- | --- | --- | --- | --- | --- |
| Cl4 | 0.91 | 0.839 0.571 0.271 | 0.79 | Au2 | 2.66 |
| Cs1 | 0.91 | 0.125 0.375 0.823 | 0.88 | Cl22 | 3.01 |
| Cs2 | 0.91 | 0.589 0.696 0.281 | 0.92 | Cl17 | 3.06 |
| Cs3 | 0.91 | 0.214 0.857 0.656 | 0.90 | Cl23 | 2.79 |
| Cl25 | 0.91 | 0.768 0.214 0.979 | 0.77 | Hg8 | 2.64 |
| Cl24 | 0.91 | 0.732 0.286 0.323 | 0.77 | K1 | 2.51 |
| Cl14 | 0.91 | 0.571 0.893 0.490 | 0.82 | Hg5 | 2.73 |
| Cl10 | 0.91 | 0.357 0.268 0.698 | 0.83 | Cs1 | 2.65 |
| Cl17 | 0.91 | 0.625 0.429 0.125 | 0.76 | Hg4 | 2.67 |
| Cl20 | 0.91 | 0.429 0.696 0.781 | 0.79 | Au1 | 2.70 |
| Cl13 | 0.91 | 0.482 0.643 0.573 | 0.79 | Cs3 | 2.62 |
| Cl26 | 0.91 | 0.232 0.375 0.510 | 0.77 | K4 | 2.63 |
| Cl6 | 0.91 | 0.893 0.500 0.833 | 0.80 | Hg1 | 2.59 |
| Cl7 | 0.91 | 0.482 0.946 0.323 | 0.79 | Hg2 | 2.66 |
| Cl18 | 0.91 | 0.018 0.661 0.750 | 0.77 | Hg9 | 2.67 |
| Cl16 | 0.91 | 0.107 0.161 0.573 | 0.76 | Hg5 | 2.67 |
| Cl22 | 0.91 | 0.179 0.625 0.885 | 0.81 | Cs1 | 2.69 |
| Cl23 | 0.91 | 0.250 0.107 0.802 | 0.76 | Hg8 | 2.69 |
| Cl9 | 0.91 | 0.304 0.768 0.365 | 0.78 | Hg6 | 2.67 |
| Cl5 | 0.91 | 0.964 0.000 0.167 | 0.79 | K1 | 2.66 |
| Cl15 | 0.91 | 0.054 0.375 0.031 | 0.81 | K2 | 2.31 |
| Cl11 | 0.91 | 0.857 0.036 0.312 | 0.79 | K1 | 2.57 |
| Cl8 | 0.91 | 0.875 0.107 0.802 | 0.81 | Au1 | 2.69 |
| Cl27 | 0.91 | 0.714 0.714 0.052 | 0.80 | K2 | 2.54 |
| Cl3 | 0.91 | 0.304 0.304 0.344 | 0.79 | K4 | 2.57 |
| Cl21 | 0.90 | 0.375 0.393 0.896 | 0.77 | Cs1 | 2.82 |
| Cl19 | 0.90 | 0.339 0.661 0.208 | 0.83 | Cs2 | 2.79 |
| Cl1 | 0.89 | 0.982 0.732 0.531 | 0.79 | Hg9 | 2.90 |
| Cl2 | 0.89 | 0.446 0.054 0.094 | 0.80 | K1 | 2.56 |
| Cl12 | 0.89 | 0.875 0.357 0.646 | 0.80 | Cs1 | 2.78 |
| K3 | 0.88 | 0.089 0.982 0.958 | 0.70 | Cl2 | 2.85 |
| K4 | 0.88 | 0.464 0.304 0.448 | 0.70 | Cl3 | 2.80 |
| K2 | 0.88 | 0.893 0.536 0.062 | 0.71 | Cl6 | 2.95 |
| K1 | 0.88 | 0.714 0.036 0.188 | 0.68 | Cl27 | 2.72 |
| Au2 | 0.64 | 0.125 0.429 0.260 | 0.51 | Cl3 | 1.97 |
| Au1 | 0.64 | 0.696 0.893 0.760 | 0.50 | Cl8 | 2.00 |
| Hg2 | 0.60 | 0.286 0.982 0.229 | 0.45 | Cl7 | 1.95 |
| Hg6 | 0.60 | 0.089 0.857 0.375 | 0.46 | Cl9 | 1.91 |
| Hg7 | 0.60 | 0.911 0.375 0.448 | 0.49 | Cl24 | 2.00 |
| Hg3 | 0.60 | 0.393 0.732 0.990 | 0.49 | Cl22 | 2.04 |
| Hg9 | 0.60 | 0.786 0.696 0.667 | 0.50 | Cl18 | 2.03 |

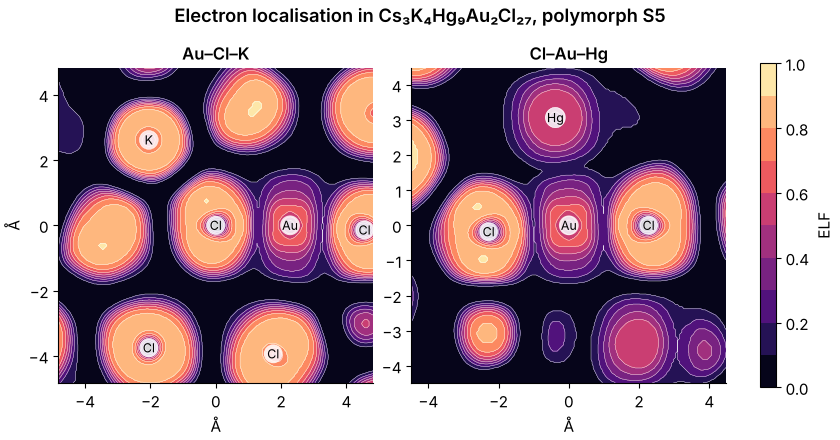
The electron localisation function of the valence electrons in planes through Au–Cl–K and Cl–Au–Hg. Atoms within 0.35 Å of a plane are labelled, and values inside their cores mean nothing. Any specks or ragged edges where the density is low are numerical noise.

VASP averages an electron's electrostatic energy in the smooth density over a small sphere round each nucleus. Between atoms of one element, a lower energy tends to bind the core electrons more tightly. It isn't a core level, which also feels exchange and correlation, and the true shape of the atom's own shells inside its sphere. So calculated core levels can split by more or less. These are VASP's values in eV, with the atoms in order of atomic number.

```
 average (electrostatic) potential at core
       1-150.9425       2-151.0195       3-151.4401       4-151.5976       5-151.6860
       6-151.5689       7-151.4920       8-151.7151       9-151.6129      10-151.6274
      11-151.8205      12-150.8015      13-151.5243      14-151.5118      15-151.5664
      16-151.6085      17-151.2874      18-151.5275      19-150.7305      20-151.5733
      21-150.7789      22-151.4065      23-151.5550      24-151.5314      25-151.5591
      26-151.4999      27-151.4029      28 -83.5172      29 -83.4912      30 -83.7243
      31 -83.5889      32 -75.2700      33 -75.1446      34 -75.1787      35 -97.1108
      36 -96.6292      37 -98.8766      38 -98.7212      39 -98.5175      40 -98.6089
      41 -98.7486      42 -98.9495      43 -98.7736      44 -98.8853      45 -98.8368
```

| Site | Energy at the core (eV) | Below the element's mean (eV) | Madelung potential of the Bader charges (V) | Of the nominal charges (V) |
| --- | --- | --- | --- | --- |
| Cs1 | -75.270 | +0.07 | -6.13 | -8.54 |
| Cs2 | -75.145 | -0.05 | -6.39 | -9.08 |
| Cs3 | -75.179 | -0.02 | -5.91 | -8.23 |
| K1 | -83.517 | -0.06 | -6.68 | -9.72 |
| K2 | -83.491 | -0.09 | -6.74 | -9.72 |
| K3 | -83.724 | +0.14 | -6.40 | -9.05 |
| K4 | -83.589 | +0.01 | -6.68 | -9.91 |
| Hg1 | -98.877 | +0.11 | -7.17 | -14.59 |
| Hg2 | -98.721 | -0.05 | -7.27 | -14.82 |
| Hg3 | -98.517 | -0.25 | -7.76 | -15.04 |
| Hg4 | -98.609 | -0.16 | -7.48 | -14.78 |
| Hg5 | -98.749 | -0.02 | -7.13 | -14.53 |
| Hg6 | -98.950 | +0.18 | -6.77 | -14.42 |
| Hg7 | -98.774 | 0.00 | -6.98 | -14.21 |
| Hg8 | -98.885 | +0.12 | -6.73 | -13.27 |
| Hg9 | -98.837 | +0.07 | -6.73 | -13.32 |
| Au1 | -97.111 | +0.24 | -2.03 | -5.37 |
| Au2 | -96.629 | -0.24 | -3.31 | -7.83 |
| Cl1 | -150.942 | -0.48 | +5.68 | +11.09 |
| Cl2 | -151.019 | -0.40 | +5.80 | +11.05 |
| Cl3 | -151.440 | +0.02 | +3.91 | +8.40 |
| Cl4 | -151.598 | +0.18 | +3.99 | +8.18 |
| Cl5 | -151.686 | +0.26 | +4.85 | +8.42 |
| Cl6 | -151.569 | +0.15 | +4.10 | +8.06 |
| Cl7 | -151.492 | +0.07 | +4.29 | +7.22 |
| Cl8 | -151.715 | +0.29 | +4.31 | +9.82 |
| Cl9 | -151.613 | +0.19 | +4.06 | +8.30 |
| Cl10 | -151.627 | +0.21 | +4.13 | +8.04 |
| Cl11 | -151.821 | +0.40 | +4.48 | +9.18 |
| Cl12 | -150.802 | -0.62 | +5.67 | +10.44 |
| Cl13 | -151.524 | +0.10 | +4.41 | +8.24 |
| Cl14 | -151.512 | +0.09 | +4.28 | +8.08 |
| Cl15 | -151.566 | +0.14 | +4.41 | +8.15 |
| Cl16 | -151.608 | +0.19 | +4.44 | +8.75 |
| Cl17 | -151.287 | -0.13 | +3.77 | +7.44 |
| Cl18 | -151.528 | +0.11 | +4.31 | +8.54 |
| Cl19 | -150.731 | -0.69 | +5.39 | +9.90 |
| Cl20 | -151.573 | +0.15 | +4.10 | +9.77 |
| Cl21 | -150.779 | -0.64 | +5.13 | +10.32 |
| Cl22 | -151.406 | -0.02 | +4.43 | +7.75 |
| Cl23 | -151.555 | +0.13 | +4.62 | +8.65 |
| Cl24 | -151.531 | +0.11 | +4.17 | +7.63 |
| Cl25 | -151.559 | +0.14 | +4.28 | +8.44 |
| Cl26 | -151.500 | +0.08 | +4.04 | +7.77 |
| Cl27 | -151.403 | -0.02 | +4.19 | +7.59 |

The Madelung potentials are Ewald sums over point charges at the other nuclei. A higher one binds electrons more tightly, but it leaves out the atom's own charge and the shapes of its neighbours, so it need not follow small shifts. Their energy, E = ½ Σ qV, is -1.80 eV per atom with the Bader charges and -6.34 with the nominal ones.

## Thermal expansion and heat capacity of polymorph S5

The phonons here are calculated in the learned interatomic potential that was used for the structure search.

A harmonic crystal doesn't expand. A real one does because its frequencies change with strain, so that straining it can lower the phonons' free energy at the cost of some elastic energy. Two routes are taken. The first expands to first order about the static structure, which gives every direction. The second finds the least of the free energy over several volumes, which also gives the bulk modulus against temperature, but it keeps the static shape of the cell at each volume. Neither includes the change of frequency that the phonons' own amplitudes bring.

### Polymorph S5

The structure (P1, 45 atoms) was taken from DFT and relaxed again in the learned potential, since phonons need a structure at rest in the forces that are used. Its volume went from 29.001 to 29.051 Å³ per atom, a change of 0.2%, and the furthest that an atom moved within the cell was 0.130 Å. The conventional cell is then a = 9.225, b = 9.413 and c = 15.576 Å, with α = 101.4°, β = 98.0° and γ = 93.5°.

The force constants come from moving each of the 45 atoms of the primitive cell by ±0.02 Å along three axes, in a supercell of 225 atoms whose shortest repeat is 19.7 Å. On a mesh of 8×8×6 wave vectors, which avoids Γ, the frequencies reach 11.40 THz and average 3.72 THz. The lowest is 0.09 THz, so none is imaginary.

The mesh's modes are spread as follows, per atom of the crystal. Each mode is divided among the elements by their shares of its kinetic energy.

| Frequency (THz) | All | Cl | K | Cs | Au | Hg |
| --- | --- | --- | --- | --- | --- | --- |
| 0.00 to 0.38 | 0.0247 | 0.0067 | 0.0008 | 0.0020 | 0.0028 | 0.0124 |
| 0.38 to 0.76 | 0.1838 | 0.0428 | 0.0036 | 0.0212 | 0.0240 | 0.0921 |
| 0.76 to 1.14 | 0.3153 | 0.0643 | 0.0078 | 0.0316 | 0.0377 | 0.1739 |
| 1.14 to 1.52 | 0.2862 | 0.0687 | 0.0120 | 0.0504 | 0.0283 | 0.1268 |
| 1.52 to 1.90 | 0.2013 | 0.0770 | 0.0186 | 0.0344 | 0.0082 | 0.0631 |
| 1.90 to 2.28 | 0.2066 | 0.1072 | 0.0290 | 0.0258 | 0.0059 | 0.0387 |
| 2.28 to 2.66 | 0.2144 | 0.1320 | 0.0476 | 0.0104 | 0.0051 | 0.0192 |
| 2.66 to 3.04 | 0.1927 | 0.1433 | 0.0294 | 0.0076 | 0.0027 | 0.0097 |
| 3.04 to 3.42 | 0.1699 | 0.1320 | 0.0243 | 0.0063 | 0.0019 | 0.0054 |
| 3.42 to 3.80 | 0.1767 | 0.1396 | 0.0264 | 0.0047 | 0.0018 | 0.0043 |
| 3.80 to 4.18 | 0.1720 | 0.1457 | 0.0189 | 0.0028 | 0.0018 | 0.0028 |
| 4.18 to 4.56 | 0.1556 | 0.1302 | 0.0202 | 0.0018 | 0.0014 | 0.0020 |
| 4.56 to 4.94 | 0.0986 | 0.0807 | 0.0159 | 0.0006 | 0.0003 | 0.0012 |
| 4.94 to 5.32 | 0.0803 | 0.0705 | 0.0089 | 0.0002 | 0.0001 | 0.0006 |
| 5.32 to 5.70 | 0.0331 | 0.0294 | 0.0031 | 0.0001 | 0.0001 | 0.0004 |
| 8.74 to 9.12 | 0.0889 | 0.0885 | 0.0001 | 0.0000 | 0.0001 | 0.0003 |
| 9.12 to 9.50 | 0.0667 | 0.0662 | 0.0000 | 0.0000 | 0.0001 | 0.0003 |
| 9.50 to 9.89 | 0.0889 | 0.0874 | 0.0001 | 0.0000 | 0.0009 | 0.0005 |
| 9.89 to 10.27 | 0.0222 | 0.0173 | 0.0000 | 0.0000 | 0.0001 | 0.0048 |
| 10.27 to 10.65 | 0.0889 | 0.0682 | 0.0000 | 0.0000 | 0.0056 | 0.0150 |
| 10.65 to 11.03 | 0.0889 | 0.0683 | 0.0000 | 0.0000 | 0.0043 | 0.0163 |
| 11.03 to 11.41 | 0.0444 | 0.0341 | 0.0000 | 0.0000 | 0.0000 | 0.0103 |

#### Heat capacity and entropy

With x = hν/kT, a mode adds k·x²eˣ/(eˣ − 1)² to the heat capacity, k[x/(eˣ − 1) − ln(1 − e⁻ˣ)] to the entropy, and hν/2 + kT ln(1 − e⁻ˣ) to the free energy. These are averaged over the mesh, and given per atom. The mean square frequency is 23.23 THz², which corresponds to a Debye temperature of (h/k)·√(5⟨ν²⟩/3) = 299 K.

| T (K) | Free energy (meV) | Energy (meV) | Entropy (k) | Cv (k) | Cv (J/(g K)) |
| --- | --- | --- | --- | --- | --- |
| 0 | 23.08 | 23.08 | 0.0000 | 0.0000 | 0.0000 |
| 30 | 22.41 | 24.24 | 0.7055 | 1.0321 | 0.1040 |
| 40 | 21.66 | 25.27 | 1.0473 | 1.3481 | 0.1359 |
| 50 | 20.61 | 26.54 | 1.3762 | 1.5984 | 0.1611 |
| 75 | 16.83 | 30.48 | 2.1114 | 2.0174 | 0.2034 |
| 100 | 11.60 | 35.12 | 2.7295 | 2.2746 | 0.2293 |
| 125 | 5.14 | 40.22 | 3.2570 | 2.4488 | 0.2469 |
| 150 | −2.38 | 45.64 | 3.7149 | 2.5717 | 0.2592 |
| 200 | −20.10 | 57.08 | 4.4781 | 2.7257 | 0.2748 |
| 250 | −40.77 | 69.03 | 5.0965 | 2.8121 | 0.2835 |
| 300 | −63.87 | 81.27 | 5.6142 | 2.8643 | 0.2887 |
| 350 | −89.04 | 93.69 | 6.0584 | 2.8977 | 0.2921 |
| 400 | −116.00 | 106.22 | 6.4469 | 2.9203 | 0.2944 |
| 450 | −144.53 | 118.84 | 6.7918 | 2.9363 | 0.2960 |
| 500 | −174.48 | 131.52 | 7.1018 | 2.9479 | 0.2972 |
| 600 | −238.07 | 156.99 | 7.6408 | 2.9633 | 0.2987 |
| 700 | −305.93 | 182.57 | 8.0983 | 2.9727 | 0.2997 |
| 800 | −377.47 | 208.22 | 8.4957 | 2.9789 | 0.3003 |
| 900 | −452.22 | 233.91 | 8.8469 | 2.9832 | 0.3007 |
| 1000 | −529.83 | 259.63 | 9.1613 | 2.9863 | 0.3010 |

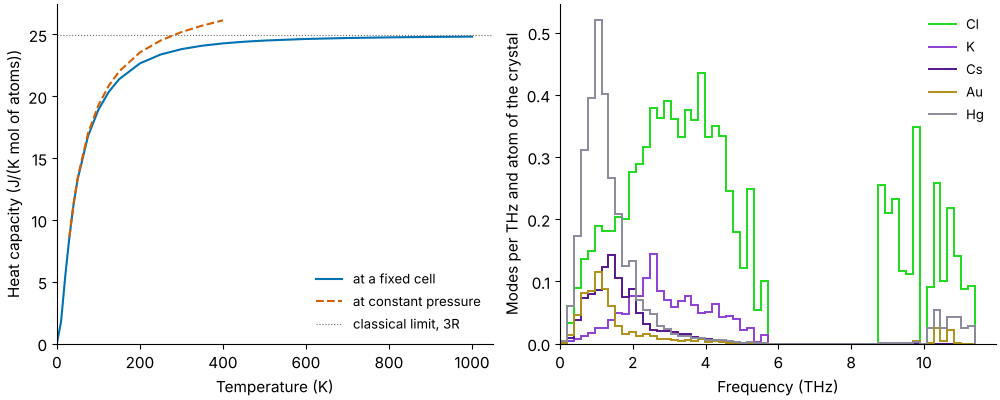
The lattice's heat capacity in S5 (left), and the density of the phonons from which it comes, divided among the elements by their shares of each mode's kinetic energy (right). The curve at constant pressure ends before the strain from warming passes 1.7% in the mean or 3% in one direction.

#### Stiffness

The cell was strained by ±0.6% in each of the six Voigt directions, with shears as engineering strains, and its atoms were relaxed each time. x, y and z are the Cartesian axes in which the conventional cell's unit vectors are a = (1.000, 0.000, 0.000), b = (−0.062, 0.998, 0.000), c = (−0.140, −0.207, 0.968). Stresses are in GPa, and positive in tension.

| Strain | xx | yy | zz | yz | xz | xy | Energy (meV/atom) | Largest shift (Å) |
| --- | --- | --- | --- | --- | --- | --- | --- | --- |
| +xx | 0.167 | 0.063 | 0.075 | 0.004 | 0.022 | −0.012 | 0.092 | 0.033 |
| −xx | −0.176 | −0.067 | −0.079 | −0.004 | −0.023 | 0.012 | 0.096 | 0.033 |
| +yy | 0.062 | 0.139 | 0.056 | 0.007 | −0.003 | −0.023 | 0.078 | 0.018 |
| −yy | −0.067 | −0.147 | −0.059 | −0.007 | 0.003 | 0.025 | 0.080 | 0.017 |
| +zz | 0.075 | 0.056 | 0.143 | 0.004 | 0.008 | 0.003 | 0.080 | 0.027 |
| −zz | −0.077 | −0.059 | −0.147 | −0.004 | −0.007 | −0.003 | 0.080 | 0.029 |
| +yz | 0.003 | 0.007 | 0.003 | 0.031 | 0.002 | 0.001 | 0.018 | 0.016 |
| −yz | −0.004 | −0.007 | −0.004 | −0.031 | −0.002 | −0.001 | 0.018 | 0.017 |
| +xz | 0.022 | −0.003 | 0.007 | 0.003 | 0.043 | 0.001 | 0.025 | 0.023 |
| −xz | −0.023 | 0.003 | −0.008 | −0.002 | −0.043 | −0.001 | 0.023 | 0.026 |
| +xy | −0.013 | −0.024 | 0.003 | 0.001 | 0.001 | 0.036 | 0.020 | 0.021 |
| −xy | 0.011 | 0.024 | −0.004 | −0.001 | −0.001 | −0.037 | 0.020 | 0.021 |

Each column of the stiffness is the difference between two such stresses over 0.012. So C₁₁ = (0.167 − (−0.176))/0.012 = 28.6 GPa. Making the matrix symmetric and giving it the relaxed structure's symmetry changes no entry by more than 0.1 GPa.

| C (GPa) | xx | yy | zz | yz | xz | xy |
| --- | --- | --- | --- | --- | --- | --- |
| xx | 28.6 | 10.7 | 12.8 | 0.6 | 3.8 | −2.0 |
| yy | 10.7 | 23.8 | 9.5 | 1.2 | −0.5 | −4.0 |
| zz | 12.8 | 9.5 | 24.2 | 0.6 | 1.3 | 0.5 |
| yz | 0.6 | 1.2 | 0.6 | 5.1 | 0.4 | 0.1 |
| xz | 3.8 | −0.5 | 1.3 | 0.4 | 7.1 | 0.1 |
| xy | −2.0 | −4.0 | 0.5 | 0.1 | 0.1 | 6.1 |

Its least eigenvalue is 4.5 GPa, so it resists every strain. Its inverse is the compliance S, and one over the sum of S's upper left nine entries is the static bulk modulus under even pressure, 14.6 GPa.

#### Grüneisen parameters

The force constants were calculated again in each of the twelve strained cells. A mode with eigenvector e and angular frequency ω then has γᵢ = −⟨e|∂D/∂εᵢ|e⟩/(2ω²) = −∂ln ω/∂εᵢ, where D is the dynamical matrix, and its volume parameter is the mean of γ along x, y and z. The optical modes at Γ are these. Modes within 0.005 THz share their mean. No separate long-range electric term is added to the phonons, so the splitting of longitudinal from transverse optical modes is missing at Γ and rough near it.

| Mode | THz | Mostly | γ xx | γ yy | γ zz | γ volume |
| --- | --- | --- | --- | --- | --- | --- |
| 4 | 0.49 | Hg 52% | −0.91 | 0.67 | 3.24 | 1.00 |
| 5 | 0.59 | Hg 50% | 0.42 | 3.96 | 2.84 | 2.41 |
| 6 | 0.61 | Hg 50% | 0.85 | 2.90 | 2.94 | 2.23 |
| 7 | 0.63 | Hg 55% | 0.77 | 2.96 | 2.73 | 2.15 |
| 8 | 0.68 | Hg 52% | −0.08 | 2.69 | 2.37 | 1.66 |
| 9 | 0.70 | Hg 42% | 2.12 | 2.20 | 2.45 | 2.26 |
| 10 | 0.73 | Hg 38% | 0.09 | 1.85 | 1.63 | 1.19 |
| 11 | 0.77 | Hg 42% | 0.97 | 1.71 | 1.72 | 1.47 |
| 12 | 0.81 | Hg 56% | 1.27 | 2.38 | 1.46 | 1.70 |
| 13 | 0.82 | Hg 50% | 1.41 | 2.07 | 2.25 | 1.91 |
| 14 | 0.87 | Hg 58% | 1.74 | 2.07 | 2.78 | 2.20 |
| 15 | 0.90 | Hg 59% | 0.29 | 1.88 | 1.86 | 1.34 |
| 16 | 0.95 | Hg 58% | 1.07 | 2.27 | 1.91 | 1.75 |
| 17 | 0.98 | Hg 50% | 2.17 | 3.52 | 2.98 | 2.89 |
| 18 | 1.01 | Hg 61% | 1.29 | 2.55 | 1.35 | 1.73 |
| 19 | 1.02 | Hg 63% | 2.10 | 2.29 | 2.80 | 2.39 |
| 20 | 1.06 | Hg 62% | 1.17 | 1.92 | 1.50 | 1.53 |
| 21 | 1.06 | Hg 69% | 1.18 | 1.66 | 2.41 | 1.75 |
| 22 | 1.09 | Hg 53% | 1.15 | 2.28 | 2.28 | 1.90 |
| 23 | 1.10 | Hg 49% | 1.83 | 1.65 | 2.29 | 1.93 |
| 24 | 1.15 | Hg 57% | 0.55 | 2.36 | 1.98 | 1.63 |
| 25 | 1.17 | Hg 54% | 2.04 | 1.94 | 1.74 | 1.91 |
| 26 | 1.20 | Hg 58% | 1.23 | 1.92 | 1.35 | 1.50 |
| 27 | 1.23 | Hg 60% | 1.98 | 1.28 | 1.78 | 1.68 |
| 28 | 1.24 | Hg 45% | 1.47 | 1.38 | 2.40 | 1.75 |
| 29 | 1.25 | Hg 53% | 1.53 | 1.76 | 2.12 | 1.81 |
| 30 | 1.27 | Cs 33% | 0.68 | 2.01 | 1.41 | 1.37 |
| 31 | 1.27 | Hg 54% | 1.82 | 1.18 | 1.12 | 1.37 |
| 32 | 1.35 | Hg 42% | 1.16 | 1.71 | 2.28 | 1.72 |
| 33 | 1.40 | Cl 40% | 1.17 | 1.27 | 1.95 | 1.46 |
| 34 | 1.40 | Hg 54% | 1.34 | 1.22 | 1.65 | 1.41 |
| 35 | 1.46 | Hg 46% | 1.46 | 2.15 | 2.06 | 1.89 |
| 36 | 1.50 | Hg 30% | 0.71 | 0.86 | 1.79 | 1.12 |
| 37 | 1.52 | Cl 45% | 1.78 | 1.88 | 2.28 | 1.98 |
| 38 | 1.53 | Hg 43% | 1.13 | 1.38 | 1.44 | 1.32 |
| 39 | 1.55 | Cs 52% | 1.53 | 1.77 | 2.33 | 1.87 |
| 40 | 1.63 | Cl 45% | 1.60 | 0.45 | 1.93 | 1.32 |
| 41 | 1.67 | Hg 57% | 1.36 | 2.31 | 1.41 | 1.69 |
| 42 | 1.69 | Cl 35% | 0.98 | 1.88 | 1.19 | 1.35 |
| 43 | 1.74 | Cl 57% | 0.95 | 0.96 | 1.32 | 1.08 |
| 44 | 1.79 | Cl 41% | 0.95 | 1.37 | 1.20 | 1.17 |
| 45 | 1.85 | Cl 58% | 1.62 | 0.88 | 1.59 | 1.37 |
| 46 | 1.89 | Cl 48% | 1.05 | 1.39 | 0.96 | 1.14 |
| 47 | 1.93 | Hg 47% | 0.93 | 1.57 | 1.61 | 1.37 |
| 48 | 1.97 | Cl 52% | 1.76 | 1.16 | 1.20 | 1.37 |
| 49 | 2.01 | Cl 58% | 0.93 | 1.41 | 1.58 | 1.31 |
| 50 | 2.05 | Cl 58% | 1.79 | 0.86 | 1.67 | 1.44 |
| 51 | 2.08 | Cl 39% | 1.34 | 1.11 | 1.77 | 1.41 |
| 52 | 2.15 | Cl 43% | 1.27 | 1.24 | 1.73 | 1.42 |
| 53 | 2.17 | Cl 56% | 2.70 | 1.05 | 1.68 | 1.81 |
| 54 | 2.22 | Cl 59% | 2.45 | 0.79 | 2.42 | 1.89 |
| 55 | 2.26 | Cl 57% | 1.52 | 0.55 | 1.64 | 1.24 |
| 56 | 2.33 | Cl 62% | 2.47 | 2.03 | 1.64 | 2.05 |
| 57 | 2.34 | Cl 57% | 1.70 | 0.95 | 1.57 | 1.41 |
| 58 | 2.44 | Cl 64% | 1.72 | 1.09 | 2.03 | 1.61 |
| 59 | 2.48 | Cl 75% | 1.08 | 0.92 | 1.84 | 1.28 |
| 60 | 2.54 | Cl 69% | 1.38 | 1.28 | 2.20 | 1.62 |
| 61 | 2.55 | K 45% | 1.69 | 0.72 | 1.81 | 1.41 |
| 62 | 2.57 | Cl 47% | 1.80 | 1.05 | 1.69 | 1.51 |
| 63 | 2.57 | Cl 57% | 1.80 | 1.05 | 1.69 | 1.51 |
| 64 | 2.62 | Cl 71% | 1.57 | 1.37 | 1.71 | 1.55 |
| 65 | 2.67 | Cl 73% | 1.12 | 1.74 | 2.01 | 1.63 |
| 66 | 2.70 | Cl 75% | 2.04 | 1.29 | 2.32 | 1.88 |
| 67 | 2.75 | Cl 68% | 2.24 | 1.66 | 1.85 | 1.91 |
| 68 | 2.80 | Cl 75% | 2.43 | 1.05 | 2.10 | 1.86 |
| 69 | 2.88 | Cl 70% | 1.64 | 1.63 | 2.21 | 1.83 |
| 70 | 2.91 | Cl 78% | 1.23 | 1.64 | 1.96 | 1.61 |
| 71 | 2.92 | Cl 75% | 1.79 | 1.37 | 1.83 | 1.67 |
| 72 | 2.95 | Cl 76% | 2.17 | 1.78 | 2.42 | 2.12 |
| 73 | 3.01 | Cl 74% | 2.05 | 1.97 | 2.40 | 2.14 |
| 74 | 3.03 | Cl 82% | 1.77 | 1.70 | 2.26 | 1.91 |
| 75 | 3.07 | Cl 74% | 1.07 | 1.81 | 2.00 | 1.63 |
| 76 | 3.14 | Cl 81% | 1.99 | 1.88 | 2.47 | 2.11 |
| 77 | 3.20 | Cl 81% | 1.75 | 3.03 | 1.29 | 2.02 |
| 78 | 3.25 | Cl 81% | 1.67 | 1.98 | 1.96 | 1.87 |
| 79 | 3.31 | Cl 77% | 1.32 | 1.64 | 1.98 | 1.65 |
| 80 | 3.34 | Cl 79% | 1.54 | 1.66 | 1.71 | 1.63 |
| 81 | 3.37 | Cl 71% | 1.38 | 0.73 | 2.37 | 1.49 |
| 82 | 3.41 | Cl 79% | 1.27 | 1.96 | 1.32 | 1.52 |
| 83 | 3.45 | Cl 86% | 1.61 | 1.23 | 1.54 | 1.46 |
| 84 | 3.53 | Cl 72% | 1.62 | 1.29 | 1.37 | 1.43 |
| 85 | 3.53 | Cl 79% | 1.62 | 1.29 | 1.37 | 1.43 |
| 86 | 3.57 | Cl 76% | 1.44 | 1.24 | 1.31 | 1.33 |
| 87 | 3.67 | Cl 71% | 1.29 | 1.61 | 1.39 | 1.43 |
| 88 | 3.73 | Cl 92% | 1.13 | 1.54 | 1.79 | 1.49 |
| 89 | 3.79 | Cl 82% | 1.03 | 0.57 | 1.47 | 1.02 |
| 90 | 3.82 | Cl 82% | 1.23 | 1.39 | 1.35 | 1.32 |
| 91 | 3.89 | Cl 75% | 1.70 | 1.81 | 1.61 | 1.71 |
| 92 | 3.90 | Cl 84% | 1.10 | 1.65 | 0.81 | 1.19 |
| 93 | 3.94 | Cl 78% | 1.20 | 1.81 | 1.66 | 1.56 |
| 94 | 3.96 | Cl 92% | 1.38 | 1.82 | 1.64 | 1.61 |
| 95 | 4.04 | Cl 82% | 1.44 | 1.53 | 1.54 | 1.50 |
| 96 | 4.09 | Cl 84% | 1.34 | 1.90 | 1.67 | 1.64 |
| 97 | 4.10 | Cl 84% | 1.31 | 1.23 | 2.00 | 1.51 |
| 98 | 4.24 | Cl 80% | 0.76 | 1.23 | 2.07 | 1.36 |
| 99 | 4.29 | Cl 82% | 1.77 | 1.11 | 1.61 | 1.50 |
| 100 | 4.31 | Cl 86% | 0.79 | 1.23 | 1.92 | 1.32 |
| 101 | 4.39 | Cl 84% | 0.94 | 2.43 | 1.01 | 1.46 |
| 102 | 4.46 | Cl 88% | 1.01 | 1.22 | 1.22 | 1.15 |
| 103 | 4.50 | Cl 80% | 1.32 | 0.56 | 1.59 | 1.16 |
| 104 | 4.53 | Cl 90% | 1.01 | 1.69 | 1.54 | 1.41 |
| 105 | 4.58 | Cl 86% | 0.84 | 1.81 | 1.55 | 1.40 |
| 106 | 4.67 | Cl 81% | 0.89 | 1.16 | 2.04 | 1.36 |
| 107 | 4.84 | Cl 84% | 1.21 | 2.19 | 1.20 | 1.54 |
| 108 | 4.85 | Cl 82% | 0.88 | 1.21 | 1.90 | 1.33 |
| 109 | 5.02 | Cl 92% | 0.78 | 2.16 | 0.83 | 1.26 |
| 110 | 5.14 | Cl 77% | 1.28 | 1.02 | 1.70 | 1.33 |
| 111 | 5.20 | Cl 96% | 0.69 | 2.77 | −0.01 | 1.15 |
| 112 | 5.30 | Cl 96% | 0.81 | 0.71 | 1.68 | 1.07 |
| 113 | 5.56 | Cl 84% | 0.94 | 0.57 | 1.55 | 1.02 |
| 114 | 8.79 | Cl 100% | 0.61 | −0.07 | 0.07 | 0.21 |
| 115 | 8.80 | Cl 100% | 0.55 | −0.09 | 0.09 | 0.18 |
| 116 | 8.96 | Cl 99% | 0.71 | 0.04 | 0.21 | 0.32 |
| 117 | 9.09 | Cl 100% | 0.82 | −0.11 | 0.19 | 0.30 |
| 118 | 9.25 | Cl 99% | 0.40 | −0.08 | −0.07 | 0.08 |
| 119 | 9.27 | Cl 99% | 0.44 | −0.21 | 0.09 | 0.11 |
| 120 | 9.37 | Cl 100% | 0.50 | −0.14 | 0.20 | 0.19 |
| 121 | 9.65 | Cl 100% | 0.18 | 0.12 | 0.07 | 0.12 |
| 122 | 9.70 | Cl 98% | 0.62 | 0.46 | 0.23 | 0.43 |
| 123 | 9.84 | Cl 99% | 0.61 | 0.00 | 0.24 | 0.28 |
| 124 | 9.85 | Cl 97% | 0.47 | 0.30 | 0.25 | 0.34 |
| 125 | 10.22 | Cl 77% | 0.58 | 0.03 | 0.19 | 0.27 |
| 126 | 10.33 | Cl 76% | 0.58 | −0.12 | 0.13 | 0.20 |
| 127 | 10.38 | Cl 76% | 0.07 | 0.22 | 0.10 | 0.13 |
| 128 | 10.43 | Cl 77% | 0.75 | −0.01 | 0.18 | 0.31 |
| 129 | 10.59 | Cl 77% | 0.71 | −0.09 | 0.25 | 0.29 |
| 130 | 10.65 | Cl 79% | 0.41 | 0.27 | 0.21 | 0.30 |
| 131 | 10.75 | Cl 76% | 0.40 | −0.05 | −0.04 | 0.10 |
| 132 | 10.81 | Cl 76% | 0.44 | −0.13 | 0.15 | 0.15 |
| 133 | 10.96 | Cl 77% | 0.35 | −0.25 | 0.20 | 0.10 |
| 134 | 11.14 | Cl 78% | 0.79 | 0.41 | 0.21 | 0.47 |
| 135 | 11.30 | Cl 76% | 0.73 | −0.05 | 0.41 | 0.37 |

Over the whole mesh, with the branches numbered by frequency at each wave vector:

| Branch | Range (THz) | Mean γ | Its standard deviation | Heat capacity at 300 K (k) | Mostly |
| --- | --- | --- | --- | --- | --- |
| 1 | 0.09 to 0.44 | 0.57 | 1.49 | 0.979 | Hg 51% |
| 2 | 0.13 to 0.50 | 1.77 | 0.79 | 1.000 | Hg 50% |
| 3 | 0.19 to 0.55 | 2.32 | 0.66 | 1.000 | Hg 45% |
| 4 | 0.41 to 0.61 | 1.98 | 0.49 | 0.999 | Hg 50% |
| 5 | 0.51 to 0.65 | 1.99 | 0.59 | 0.999 | Hg 50% |
| 6 | 0.56 to 0.70 | 2.05 | 0.40 | 0.999 | Hg 51% |
| 7 | 0.61 to 0.73 | 1.88 | 0.35 | 0.999 | Hg 53% |
| 8 | 0.64 to 0.75 | 1.80 | 0.42 | 0.999 | Hg 51% |
| 9 | 0.69 to 0.78 | 1.71 | 0.41 | 0.999 | Hg 51% |
| 10 | 0.72 to 0.80 | 1.54 | 0.45 | 0.999 | Hg 48% |
| 11 | 0.76 to 0.83 | 1.58 | 0.38 | 0.999 | Hg 51% |
| 12 | 0.80 to 0.86 | 1.64 | 0.33 | 0.999 | Hg 54% |
| 13 | 0.81 to 0.90 | 1.69 | 0.48 | 0.998 | Hg 56% |
| 14 | 0.85 to 0.93 | 1.79 | 0.30 | 0.998 | Hg 56% |
| 15 | 0.89 to 0.96 | 1.87 | 0.31 | 0.998 | Hg 57% |
| 16 | 0.92 to 0.97 | 1.97 | 0.32 | 0.998 | Hg 54% |
| 17 | 0.95 to 0.99 | 1.98 | 0.31 | 0.998 | Hg 54% |
| 18 | 0.98 to 1.02 | 1.89 | 0.30 | 0.998 | Hg 56% |
| 19 | 1.00 to 1.05 | 1.93 | 0.27 | 0.998 | Hg 56% |
| 20 | 1.02 to 1.07 | 1.96 | 0.30 | 0.998 | Hg 55% |
| 21 | 1.05 to 1.09 | 1.84 | 0.25 | 0.998 | Hg 57% |
| 22 | 1.06 to 1.12 | 1.82 | 0.23 | 0.997 | Hg 58% |
| 23 | 1.09 to 1.14 | 1.70 | 0.25 | 0.997 | Hg 57% |
| 24 | 1.11 to 1.16 | 1.63 | 0.22 | 0.997 | Hg 53% |
| 25 | 1.14 to 1.20 | 1.74 | 0.23 | 0.997 | Hg 56% |
| 26 | 1.17 to 1.22 | 1.77 | 0.26 | 0.997 | Hg 55% |
| 27 | 1.19 to 1.24 | 1.80 | 0.31 | 0.997 | Hg 51% |
| 28 | 1.21 to 1.27 | 1.78 | 0.28 | 0.997 | Hg 48% |
| 29 | 1.23 to 1.30 | 1.76 | 0.25 | 0.997 | Hg 45% |
| 30 | 1.26 to 1.32 | 1.68 | 0.23 | 0.996 | Hg 42% |
| 31 | 1.28 to 1.35 | 1.75 | 0.26 | 0.996 | Hg 42% |
| 32 | 1.32 to 1.38 | 1.72 | 0.23 | 0.996 | Hg 40% |
| 33 | 1.36 to 1.41 | 1.64 | 0.27 | 0.996 | Hg 38% |
| 34 | 1.39 to 1.45 | 1.62 | 0.24 | 0.996 | Hg 40% |
| 35 | 1.42 to 1.49 | 1.60 | 0.23 | 0.996 | Hg 39% |
| 36 | 1.44 to 1.51 | 1.44 | 0.21 | 0.995 | Hg 37% |
| 37 | 1.50 to 1.56 | 1.55 | 0.19 | 0.995 | Hg 36% |
| 38 | 1.53 to 1.60 | 1.45 | 0.26 | 0.995 | Hg 36% |
| 39 | 1.55 to 1.63 | 1.49 | 0.22 | 0.995 | Hg 35% |
| 40 | 1.60 to 1.66 | 1.50 | 0.22 | 0.994 | Hg 36% |
| 41 | 1.63 to 1.70 | 1.34 | 0.19 | 0.994 | Cl 37% |
| 42 | 1.67 to 1.74 | 1.42 | 0.17 | 0.994 | Cl 39% |
| 43 | 1.72 to 1.79 | 1.45 | 0.19 | 0.993 | Cl 42% |
| 44 | 1.77 to 1.84 | 1.49 | 0.16 | 0.993 | Cl 43% |
| 45 | 1.82 to 1.90 | 1.38 | 0.17 | 0.993 | Cl 46% |
| 46 | 1.87 to 1.93 | 1.38 | 0.18 | 0.992 | Cl 46% |
| 47 | 1.91 to 1.96 | 1.44 | 0.22 | 0.992 | Cl 46% |
| 48 | 1.94 to 1.99 | 1.46 | 0.19 | 0.992 | Cl 43% |
| 49 | 1.98 to 2.04 | 1.57 | 0.29 | 0.991 | Cl 46% |
| 50 | 2.02 to 2.08 | 1.61 | 0.24 | 0.991 | Cl 48% |
| 51 | 2.06 to 2.12 | 1.54 | 0.16 | 0.991 | Cl 54% |
| 52 | 2.08 to 2.18 | 1.56 | 0.14 | 0.990 | Cl 57% |
| 53 | 2.12 to 2.22 | 1.52 | 0.15 | 0.990 | Cl 57% |
| 54 | 2.17 to 2.27 | 1.57 | 0.21 | 0.990 | Cl 59% |
| 55 | 2.21 to 2.32 | 1.58 | 0.16 | 0.989 | Cl 61% |
| 56 | 2.25 to 2.35 | 1.56 | 0.18 | 0.989 | Cl 60% |
| 57 | 2.29 to 2.42 | 1.55 | 0.15 | 0.988 | Cl 60% |
| 58 | 2.33 to 2.44 | 1.59 | 0.17 | 0.988 | Cl 61% |
| 59 | 2.38 to 2.49 | 1.55 | 0.18 | 0.987 | Cl 60% |
| 60 | 2.43 to 2.53 | 1.51 | 0.15 | 0.987 | Cl 63% |
| 61 | 2.47 to 2.56 | 1.60 | 0.13 | 0.987 | Cl 60% |
| 62 | 2.52 to 2.59 | 1.61 | 0.13 | 0.986 | Cl 61% |
| 63 | 2.57 to 2.63 | 1.61 | 0.11 | 0.986 | Cl 62% |
| 64 | 2.59 to 2.66 | 1.62 | 0.14 | 0.985 | Cl 65% |
| 65 | 2.62 to 2.69 | 1.64 | 0.13 | 0.985 | Cl 69% |
| 66 | 2.66 to 2.75 | 1.74 | 0.11 | 0.985 | Cl 71% |
| 67 | 2.72 to 2.79 | 1.74 | 0.16 | 0.984 | Cl 74% |
| 68 | 2.76 to 2.85 | 1.71 | 0.20 | 0.983 | Cl 72% |
| 69 | 2.78 to 2.88 | 1.77 | 0.11 | 0.983 | Cl 73% |
| 70 | 2.83 to 2.92 | 1.80 | 0.12 | 0.982 | Cl 75% |
| 71 | 2.89 to 2.97 | 1.75 | 0.12 | 0.982 | Cl 77% |
| 72 | 2.92 to 3.01 | 1.74 | 0.13 | 0.981 | Cl 77% |
| 73 | 2.98 to 3.06 | 1.79 | 0.14 | 0.981 | Cl 78% |
| 74 | 3.02 to 3.09 | 1.81 | 0.14 | 0.980 | Cl 80% |
| 75 | 3.06 to 3.14 | 1.79 | 0.11 | 0.980 | Cl 79% |
| 76 | 3.10 to 3.19 | 1.76 | 0.13 | 0.979 | Cl 77% |
| 77 | 3.14 to 3.24 | 1.72 | 0.10 | 0.978 | Cl 79% |
| 78 | 3.22 to 3.29 | 1.74 | 0.10 | 0.978 | Cl 80% |
| 79 | 3.27 to 3.34 | 1.73 | 0.09 | 0.977 | Cl 75% |
| 80 | 3.33 to 3.40 | 1.51 | 0.12 | 0.976 | Cl 77% |
| 81 | 3.36 to 3.46 | 1.50 | 0.12 | 0.976 | Cl 76% |
| 82 | 3.41 to 3.50 | 1.52 | 0.13 | 0.975 | Cl 77% |
| 83 | 3.46 to 3.55 | 1.51 | 0.12 | 0.974 | Cl 78% |
| 84 | 3.51 to 3.59 | 1.49 | 0.11 | 0.974 | Cl 77% |
| 85 | 3.53 to 3.64 | 1.49 | 0.13 | 0.973 | Cl 77% |
| 86 | 3.57 to 3.68 | 1.51 | 0.12 | 0.972 | Cl 79% |
| 87 | 3.64 to 3.73 | 1.50 | 0.11 | 0.971 | Cl 81% |
| 88 | 3.71 to 3.78 | 1.38 | 0.16 | 0.971 | Cl 83% |
| 89 | 3.75 to 3.84 | 1.27 | 0.16 | 0.970 | Cl 83% |
| 90 | 3.79 to 3.88 | 1.27 | 0.18 | 0.969 | Cl 84% |
| 91 | 3.85 to 3.91 | 1.28 | 0.15 | 0.969 | Cl 86% |
| 92 | 3.89 to 3.96 | 1.26 | 0.13 | 0.968 | Cl 87% |
| 93 | 3.92 to 4.02 | 1.47 | 0.11 | 0.967 | Cl 85% |
| 94 | 3.96 to 4.05 | 1.48 | 0.11 | 0.966 | Cl 86% |
| 95 | 4.00 to 4.13 | 1.50 | 0.08 | 0.966 | Cl 83% |
| 96 | 4.05 to 4.19 | 1.55 | 0.09 | 0.965 | Cl 83% |
| 97 | 4.10 to 4.23 | 1.48 | 0.11 | 0.964 | Cl 81% |
| 98 | 4.21 to 4.27 | 1.36 | 0.09 | 0.962 | Cl 81% |
| 99 | 4.26 to 4.32 | 1.40 | 0.11 | 0.962 | Cl 82% |
| 100 | 4.29 to 4.37 | 1.45 | 0.18 | 0.961 | Cl 83% |
| 101 | 4.35 to 4.45 | 1.32 | 0.11 | 0.960 | Cl 87% |
| 102 | 4.40 to 4.48 | 1.26 | 0.11 | 0.959 | Cl 85% |
| 103 | 4.46 to 4.52 | 1.30 | 0.11 | 0.958 | Cl 86% |
| 104 | 4.52 to 4.63 | 1.44 | 0.09 | 0.957 | Cl 84% |
| 105 | 4.56 to 4.68 | 1.40 | 0.07 | 0.956 | Cl 84% |
| 106 | 4.63 to 4.79 | 1.39 | 0.06 | 0.955 | Cl 81% |
| 107 | 4.73 to 4.86 | 1.41 | 0.06 | 0.952 | Cl 81% |
| 108 | 4.82 to 4.99 | 1.35 | 0.05 | 0.951 | Cl 80% |
| 109 | 5.00 to 5.14 | 1.29 | 0.03 | 0.947 | Cl 85% |
| 110 | 5.12 to 5.19 | 1.28 | 0.05 | 0.945 | Cl 82% |
| 111 | 5.16 to 5.32 | 1.15 | 0.05 | 0.943 | Cl 93% |
| 112 | 5.29 to 5.38 | 1.09 | 0.04 | 0.942 | Cl 95% |
| 113 | 5.51 to 5.57 | 0.98 | 0.02 | 0.937 | Cl 87% |
| 114 | 8.75 to 8.84 | 0.20 | 0.02 | 0.850 | Cl 100% |
| 115 | 8.80 to 8.94 | 0.23 | 0.03 | 0.848 | Cl 99% |
| 116 | 8.91 to 8.97 | 0.30 | 0.01 | 0.845 | Cl 99% |
| 117 | 9.06 to 9.10 | 0.31 | 0.01 | 0.841 | Cl 100% |
| 118 | 9.24 to 9.28 | 0.11 | 0.02 | 0.836 | Cl 99% |
| 119 | 9.27 to 9.31 | 0.10 | 0.01 | 0.835 | Cl 99% |
| 120 | 9.34 to 9.37 | 0.16 | 0.01 | 0.833 | Cl 99% |
| 121 | 9.64 to 9.70 | 0.13 | 0.02 | 0.822 | Cl 99% |
| 122 | 9.70 to 9.74 | 0.42 | 0.02 | 0.821 | Cl 98% |
| 123 | 9.75 to 9.83 | 0.27 | 0.02 | 0.818 | Cl 98% |
| 124 | 9.85 to 9.88 | 0.34 | 0.01 | 0.816 | Cl 98% |
| 125 | 10.20 to 10.26 | 0.28 | 0.01 | 0.804 | Cl 78% |
| 126 | 10.32 to 10.35 | 0.18 | 0.01 | 0.800 | Cl 76% |
| 127 | 10.38 to 10.42 | 0.21 | 0.05 | 0.798 | Cl 76% |
| 128 | 10.42 to 10.46 | 0.23 | 0.05 | 0.797 | Cl 77% |
| 129 | 10.58 to 10.63 | 0.28 | 0.01 | 0.791 | Cl 77% |
| 130 | 10.65 to 10.70 | 0.30 | 0.00 | 0.789 | Cl 78% |
| 131 | 10.75 to 10.80 | 0.10 | 0.01 | 0.785 | Cl 76% |
| 132 | 10.81 to 10.88 | 0.17 | 0.02 | 0.783 | Cl 76% |
| 133 | 10.94 to 11.02 | 0.13 | 0.02 | 0.778 | Cl 77% |
| 134 | 11.14 to 11.22 | 0.45 | 0.02 | 0.771 | Cl 77% |
| 135 | 11.30 to 11.40 | 0.36 | 0.01 | 0.766 | Cl 76% |

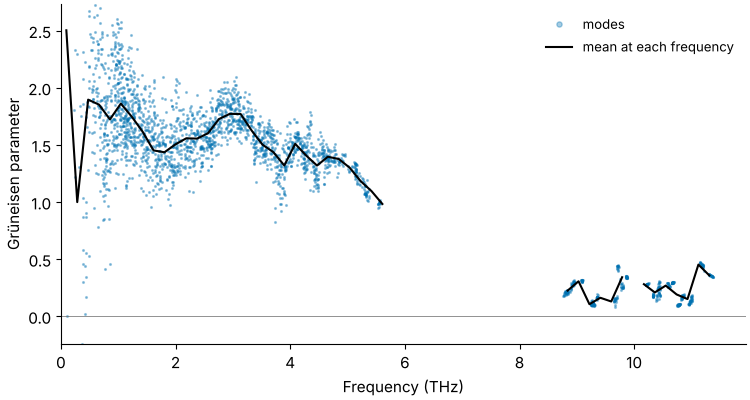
The volume Grüneisen parameters of 2,500 modes of S5 picked at random from the mesh, of which 15 lie outside the plot. A positive one softens as the crystal swells. Modes with a negative one hold 0.3% of the heat capacity at 300 K.

#### Expansion to first order

Warming at a fixed cell builds up a thermal pressure, positive in compression, whose slope with temperature is Σ c·γᵢ/V over the modes, where c is a mode's heat capacity. Letting the cell yield turns that into α = S·Σ c·γ/V. At 300 K, Cv = 2.8643 k per atom and V = 29.051 Å³ per atom, so Cv/V = 1.3613 MPa/K.

| Direction | γ, weighted by heat capacity | Thermal pressure's slope (MPa/K) | α (10⁻⁶/K) |
| --- | --- | --- | --- |
| xx | 1.227 | 1.670 | 19.94 |
| yy | 1.390 | 1.893 | 46.46 |
| zz | 1.578 | 2.149 | 62.41 |
| yz | 0.037 | 0.051 | −7.61 |
| xz | −0.147 | −0.200 | −45.89 |
| xy | −0.103 | −0.140 | 9.47 |

The first three add up to a volume coefficient of 128.8×10⁻⁶/K, and the shears are engineering strains. The tensor's principal values are 9.7, 45.6, 73.5×10⁻⁶/K. Zero-point motion alone swells the static cell by 0.76% in volume. The heat capacity at constant pressure adds T·V·α·C·α, which is 0.1659 k per atom at 300 K.

| T (K) | γ = αBV/Cv | α along a (10⁻⁶/K) | along b | along c | α volume | Volume over the static one (%) | Cp (J/(K mol of atoms)) |
| --- | --- | --- | --- | --- | --- | --- | --- |
| 30 | 1.793 | 5.97 | 25.13 | 34.00 | 60.14 | 0.847 | 8.613 |
| 40 | 1.722 | 8.77 | 29.69 | 42.46 | 75.44 | 0.915 | 11.275 |
| 50 | 1.676 | 10.80 | 33.20 | 48.83 | 87.08 | 0.997 | 13.398 |
| 75 | 1.602 | 13.89 | 38.83 | 58.38 | 105.06 | 1.239 | 17.008 |
| 100 | 1.545 | 15.70 | 41.72 | 62.94 | 114.26 | 1.515 | 19.279 |
| 125 | 1.500 | 16.93 | 43.28 | 65.29 | 119.44 | 1.807 | 20.860 |
| 150 | 1.467 | 17.81 | 44.19 | 66.62 | 122.60 | 2.110 | 22.013 |
| 200 | 1.423 | 18.92 | 45.11 | 67.96 | 126.07 | 2.733 | 23.547 |
| 250 | 1.398 | 19.55 | 45.55 | 68.58 | 127.82 | 3.368 | 24.515 |
| 300 | 1.384 | 19.94 | 45.78 | 68.91 | 128.81 | 4.010 | 25.194 |
| 350 | 1.374 | 20.18 | 45.92 | 69.10 | 129.43 | 4.656 | 25.716 |
| 400 | 1.368 | 20.35 | 46.01 | 69.23 | 129.84 | 5.304 | 26.146 |

Under 30 K the mesh is too coarse for the few modes that count. By 450 K the strain from warming has passed 1.7% in the mean or 3% in one direction, and a theory of first order gives no value.

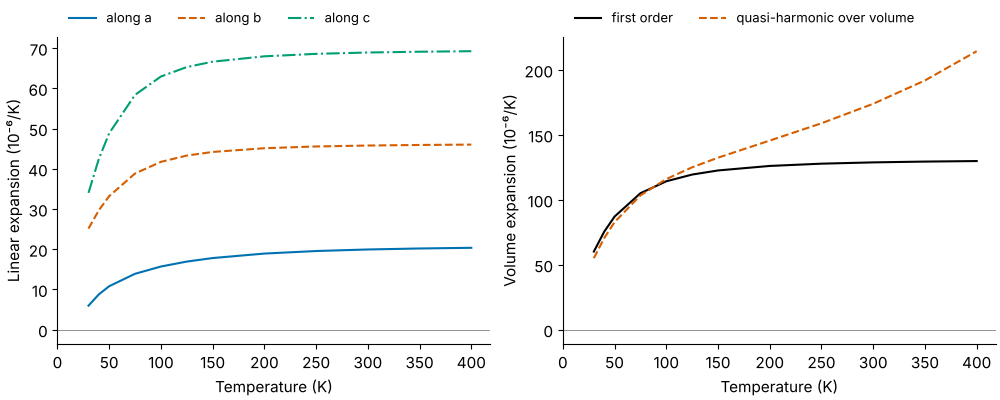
The coefficients of thermal expansion of S5, along the conventional cell's axes to first order (left) and of its volume (right). The first-order curves end before the strain from warming passes 1.7% in the mean or 3% in one direction. The quasi-harmonic curve ends where its least free energy leaves the volumes in the fit, or at 1,000 K.

#### The quasi-harmonic approximation over volume

At each of these volumes the cell's shape and the atoms were relaxed in the static potential, and the phonons were calculated again. Energies are in meV per atom, the static one being measured from the static minimum.

| Change (%) | Volume (Å³/atom) | Static energy | Static pressure (GPa) | Lowest mode (THz) | Mean (THz) | Phonons' free energy at 0 K | 300 K | 600 K | 900 K | In the fit |
| --- | --- | --- | --- | --- | --- | --- | --- | --- | --- | --- |
| −3.5 | 28.034 | 1.78 | 0.588 | 0.10 | 3.832 | 23.77 | −60.75 | −231.95 | −443.08 | yes |
| −2.0 | 28.470 | 0.56 | 0.316 | 0.10 | 3.785 | 23.48 | −61.98 | −234.36 | −446.68 | yes |
| −1.0 | 28.760 | 0.14 | 0.150 | 0.10 | 3.752 | 23.27 | −63.00 | −236.36 | −449.67 | yes |
| 0.0 | 29.051 | 0.00 | 0.000 | 0.10 | 3.720 | 23.08 | −63.91 | −238.15 | −452.35 | yes |
| 1.0 | 29.341 | 0.13 | −0.140 | 0.09 | 3.688 | 22.88 | −64.98 | −240.25 | −455.49 | yes |
| 2.0 | 29.632 | 0.50 | −0.266 | 0.08 | 3.658 | 22.69 | −65.99 | −242.25 | −458.48 | yes |
| 3.5 | 30.068 | 1.46 | −0.439 | 0.08 | 3.618 | 22.44 | −67.32 | −244.87 | −462.40 | yes |
| 5.0 | 30.503 | 2.87 | −0.589 | 0.07 | 3.577 | 22.19 | −68.80 | −247.80 | −466.79 | yes |
| 7.0 | 31.084 | 5.32 | −0.758 | 0.04 | 3.527 | 21.88 | −70.75 | −251.65 | −472.55 | yes |
| 9.5 | 31.811 | 9.13 | −0.918 | 0.03i | 3.474 | 21.55 | −72.88 | −255.86 | −478.85 | no |

Modes that are imaginary or under 0.1 THz are left out of the sums, and take their entropy with them. So the fit uses the longest run of volumes round the static one in which a real lowest mode keeps a third of its frequency, the share that is left out changes by under 0.05%, the cell relaxed, and the results lie on smooth curves.

The static energy is fitted by a third-order Birch–Murnaghan curve, which gives the calculated pressures within 0.01 GPa, and the phonons' free energy by a parabola, which misses it at 300 K by at most 0.099 meV per atom. Their sum F is least at the equilibrium volume. There B = V·∂²F/∂V², α = (∂s/∂V)/B with s the entropy, and Cp = Cv + T·V·B·α².

| T (K) | Volume (Å³/atom) | B (GPa) | α volume (10⁻⁶/K) | The same to first order | Cp (J/(K mol of atoms)) |
| --- | --- | --- | --- | --- | --- |
| 0 | 29.2641 | 14.0 | 0.0 | 0.0 | 0.000 |
| 50 | 29.3266 | 13.7 | 82.8 | 87.1 | 13.493 |
| 75 | 29.3960 | 13.4 | 103.4 | 105.1 | 17.073 |
| 100 | 29.4768 | 13.0 | 116.0 | 114.3 | 19.318 |
| 125 | 29.5660 | 12.7 | 125.0 | 119.4 | 20.885 |
| 150 | 29.6614 | 12.3 | 132.4 | 122.6 | 22.036 |
| 200 | 29.8680 | 11.6 | 145.6 | 126.1 | 23.606 |
| 250 | 30.0960 | 10.8 | 158.9 | 127.8 | 24.668 |
| 300 | 30.3477 | 10.0 | 173.9 | 128.8 | 25.515 |
| 350 | 30.6260 | 9.1 | 191.9 | 129.4 | 26.305 |
| 400 | 30.9379 | 8.3 | 214.4 | 129.8 | 27.145 |

By 450 K the least free energy has left the volumes in the fit, and no value is given.

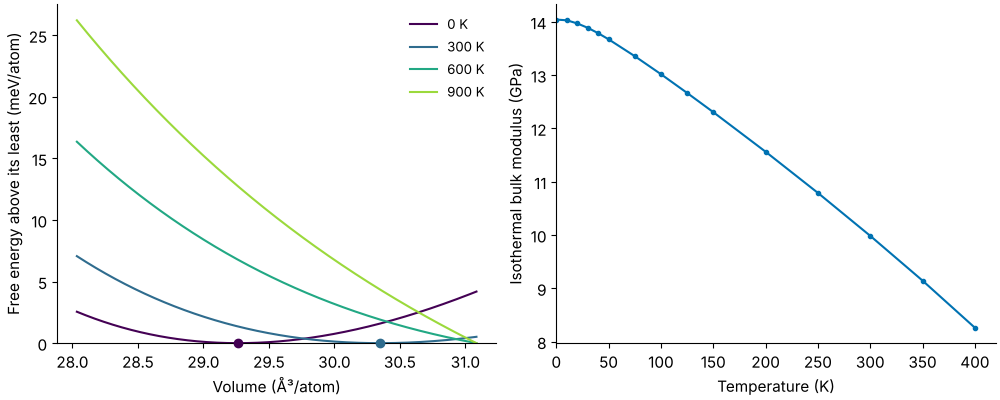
The fitted quasi-harmonic free energy of S5 against volume, each curve measured from its own lowest value, with a dot on each minimum that lies inside the range (left). The bulk modulus is the curvature at the minimum (right).

#### Error bars

The first-order calculation was repeated with a supercell of 135 atoms, a mesh of 6×6×4 and strains of ±1.0%. Its lowest mode is 0.08 THz. At 300 K the two runs give the following.

| Run | α along a (10⁻⁶/K) | along b | along c | α volume | γ = αBV/Cv | Static B (GPa) | Cp (J/(K mol of atoms)) | Entropy (J/(K mol of atoms)) |
| --- | --- | --- | --- | --- | --- | --- | --- | --- |
| Main | 19.94 | 45.78 | 68.91 | 128.81 | 1.38 | 14.62 | 25.19 | 46.68 |
| Repeated | 25.38 | 46.23 | 57.61 | 128.27 | 1.37 | 14.57 | 25.15 | 46.77 |

The fit over volume was repeated without an outer volume.

| Fit | B (GPa) | α volume (10⁻⁶/K) |
| --- | --- | --- |
| All volumes | 9.98 | 173.95 |
| Without the smallest | 10.58 | 162.14 |
| Without the largest | 9.79 | 179.65 |

The potential was tested against r²SCAN+rVV10 in a cell of 45 atoms of S5, at rest and with every atom moved at random by about 0.06 Å along each axis, one way and then the opposite way. The part of the forces that changes sign is harmonic, and the part that keeps its sign is anharmonic.

| Part | DFT's rms force (eV/Å) | The potential's over DFT's, by least squares | Rms miss |
| --- | --- | --- | --- |
| Harmonic | 0.5546 | 1.01 | 2% |
| Anharmonic | 0.1195 | 1.02 | 2% |

Scaling each set of constants to match DFT gives a further row. The expansion goes as the cubic constants over the square of the harmonic ones, γ as their plain ratio, B as the harmonic ones, and the entropy as −1.5R times their logarithm.

| Value | Source | Arithmetic | Change |
| --- | --- | --- | --- |
| Volume expansion, first order (10⁻⁶/K) | supercell, mesh and strain | 128.27 − 128.81 | −0.54 |
| Volume expansion, first order (10⁻⁶/K) | the two theories | 173.95 − 128.81 | 45.14 |
| Volume expansion, first order (10⁻⁶/K) | the potential against DFT | 128.81 × (1.01²/1.02 − 1) | 0.01 |
| Volume expansion, quasi-harmonic over volume (10⁻⁶/K) | the two theories | 128.81 − 173.95 | −45.14 |
| Volume expansion, quasi-harmonic over volume (10⁻⁶/K) | the fit's range | 162.14 − 173.95 | −11.81 |
| Volume expansion, quasi-harmonic over volume (10⁻⁶/K) | the potential against DFT | 173.95 × (1.01²/1.02 − 1) | 0.02 |
| Grüneisen parameter, αBV/Cv | supercell, mesh and strain | 1.37 − 1.38 | −0.01 |
| Grüneisen parameter, αBV/Cv | the two theories | 45.14 × 0.0107, which is BV/Cv in 10⁶ K | 0.48 |
| Grüneisen parameter, αBV/Cv | the potential against DFT | 1.38 × (1.01/1.02 − 1) | −0.01 |
| Cp (J/(K mol of atoms)) | supercell, mesh and strain | 25.15 − 25.19 | −0.04 |
| Cp (J/(K mol of atoms)) | the expansion's bar | 2 × 45.14/128.81 × 1.38, which is Cp − Cv | 0.97 |
| Vibrational entropy (J/(K mol of atoms)) | supercell, mesh and strain | 46.77 − 46.68 | 0.09 |
| Vibrational entropy (J/(K mol of atoms)) | the potential against DFT | 1.5R × ln 1.01 | 0.12 |
| Static bulk modulus (GPa) | supercell, mesh and strain | 14.57 − 14.62 | −0.05 |
| Static bulk modulus (GPa) | the potential against DFT | 14.62 × (1/1.01 − 1) | −0.14 |
| Bulk modulus, quasi-harmonic over volume (GPa) | the fit's range | 10.58 − 9.98 | 0.60 |
| Bulk modulus, quasi-harmonic over volume (GPa) | the potential against DFT | 9.98 × (1/1.01 − 1) | −0.10 |

A value's bar is the root of the sum of the squares of its changes, and at least one in the last place that is printed.

### The polymorph's values

| At 300 K | Value | Error bar | The bar covers |
| --- | --- | --- | --- |
| Volume expansion, first order (10⁻⁶/K) | 128.8 | ±45.1 | supercell, mesh and strain; the two theories; the potential against DFT |
| Volume expansion, quasi-harmonic over volume (10⁻⁶/K) | 173.9 | ±46.7 | the two theories; the fit's range; the potential against DFT |
| Grüneisen parameter, αBV/Cv | 1.38 | ±0.48 | supercell, mesh and strain; the two theories; the potential against DFT |
| Cp (J/(K mol of atoms)) | 25.19 | ±0.97 | supercell, mesh and strain; the expansion's bar |
| Vibrational entropy (J/(K mol of atoms)) | 46.68 | ±0.15 | supercell, mesh and strain; the potential against DFT |
| Static bulk modulus (GPa) | 14.6 | ±0.1 | supercell, mesh and strain; the potential against DFT |
| Bulk modulus, quasi-harmonic over volume (GPa) | 10.0 | ±0.6 | the fit's range; the potential against DFT |
| Cp (J/(g K)) | 0.305 | ±0.012 | supercell, mesh and strain; the expansion's bar |
| Debye temperature of the hot limit, from the mean square frequency (K) | 299 | not calculated | nothing |

The linear expansion of S5 at 300 K, to first order and in 10⁻⁶/K, is:

| Run | Along a | Along b | Along c | Least principal value | Middle | Greatest |
| --- | --- | --- | --- | --- | --- | --- |
| Main | 19.9 | 45.8 | 68.9 | 9.7 | 45.6 | 73.5 |
| Repeated with other settings | 25.4 | 46.2 | 57.6 | 23.1 | 46.4 | 58.8 |

As a test, six supercells were drawn from the harmonic phonons' own distribution of displacements, with zero-point motion. This is the rms force that the harmonic constants miss in them, as a share of the whole, at the first of 100, 300 and 600 K where it passes 40%. A large share need not shift an element's mean frequency much.

| T (K) | All atoms of S5 | Cl | K | Cs | Au | Hg |
| --- | --- | --- | --- | --- | --- | --- |
| 300 | 48% | 48% | 52% | 51% | 38% | 47% |

No bar covers anharmonicity beyond the quasi-harmonic level or the functional's error. The test against DFT enters only as overall ratios of the forces in a fixed cell, and strains nothing, so the potential's error can be far over these bars, most of all in the bulk modulus. In S5 48% of the rms force at 300 K isn't harmonic, so its values at that temperature and above are rough. No separate long-range electric term is added to the phonons, so the splitting of longitudinal from transverse optical modes is missing at Γ and rough near it. Values above room temperature assume that the phase survives.

## Thermal conductivity of the lattice of polymorph S5

The phonons here are calculated in the learned interatomic potential that was used for the structure search.

Phonons carry heat in two ways. Each mode travels as a particle until it is scattered, which gives κ = Σ c·v·v·τ/V from its heat capacity c, group velocity v and lifetime τ. Where branches lie closer together than their widths, heat also passes between them like a wave. That second part, the coherence, comes from the terms of the Green–Kubo formula that join two different branches at one wave vector, each weighted by a Lorentzian of their difference in frequency with the sum of their widths. It is negligible in simple crystals, but its share grows with temperature, and it can dominate in large or soft cells. Both need the modes' widths, and so the cubic part of the energy.

### Polymorph S5

The structure (45 atoms in the primitive cell) is at rest in the potential, and its harmonic constants come from a supercell of 225 atoms.

#### How anharmonic it is

Six supercells were drawn at each temperature from the harmonic phonons' own distribution of displacements, with zero-point motion and without modes under 0.3 THz. The measure is the rms of the force that the harmonic constants miss, over the rms of the whole force. Perturbation theory is taken here to be rough where that passes 0.4.

| T (K) | All atoms | Cl | K | Cs | Au | Hg |
| --- | --- | --- | --- | --- | --- | --- |
| 100 | 0.234 | 0.240 | 0.321 | 0.270 | 0.148 | 0.232 |
| 300 | 0.476 | 0.485 | 0.525 | 0.509 | 0.377 | 0.469 |
| 600 | 0.807 | 0.809 | 0.663 | 0.955 | 0.530 | 0.709 |

#### Third-order force constants

Each atom of the primitive cell was moved by ±0.03 Å along each axis, together with each atom within 6.59 Å of it, in a supercell of 180 atoms. That took 66,636 supercells. From the force F on a third atom, Φ = −[F(+,+) − F(+,−) − F(−,+) + F(−,−)]/(4h²), where h is the step. The constants were kept for the 36,207 ordered sets of three atoms, the first in the primitive cell, that all lie within that range of one another. They should not depend on the order of the three, and averaging over the orders changed them by 1.24%. They should also sum to zero over any one atom, since moving the whole crystal costs nothing. The cut-off breaks that rule slightly, and restoring it changed them by 0.57%.

#### Widths

A mode decays into two others, or merges with one, at a rate given by the golden rule, and its width is that rate over 2π. The sum runs over a mesh of 108 wave vectors, of which 56 are distinct, with tetrahedra for the conservation of energy. Natural isotopes add a width that doesn't depend on temperature. Widths here are full widths in THz, and a lifetime is τ = 1/(2π × width). These are the optical modes at Γ. The rule fails for a mode that is wider than its frequency, and overstates the isotopes' width in a flat branch. No separate long-range electric term is added to the phonons, so the splitting of longitudinal from transverse optical modes is missing at Γ and rough near it.

| Mode | THz | Width at 100 K | 300 K | 600 K | From isotopes | Lifetime at 300 K (ps) |
| --- | --- | --- | --- | --- | --- | --- |
| 4 | 0.49 | 0.0399 | 0.1238 | 0.2485 | 0.0000 | 1.29 |
| 5 | 0.59 | 0.0595 | 0.1852 | 0.3718 | 0.0000 | 0.859 |
| 6 | 0.61 | 0.0513 | 0.1585 | 0.3179 | 0.0000 | 1.00 |
| 7 | 0.63 | 0.0617 | 0.1907 | 0.3825 | 0.0000 | 0.834 |
| 8 | 0.68 | 0.0434 | 0.1351 | 0.2712 | 0.0000 | 1.18 |
| 9 | 0.70 | 0.0447 | 0.1394 | 0.2798 | 0.0001 | 1.14 |
| 10 | 0.73 | 0.0534 | 0.1646 | 0.3302 | 0.0001 | 0.966 |
| 11 | 0.77 | 0.0617 | 0.1903 | 0.3817 | 0.0000 | 0.836 |
| 12 | 0.81 | 0.0428 | 0.1337 | 0.2684 | 0.0001 | 1.19 |
| 13 | 0.82 | 0.0457 | 0.1412 | 0.2832 | 0.0000 | 1.13 |
| 14 | 0.87 | 0.0362 | 0.1142 | 0.2296 | 0.0001 | 1.39 |
| 15 | 0.90 | 0.0648 | 0.2000 | 0.4011 | 0.0000 | 0.796 |
| 16 | 0.95 | 0.0560 | 0.1741 | 0.3494 | 0.0001 | 0.914 |
| 17 | 0.98 | 0.0570 | 0.1773 | 0.3559 | 0.0001 | 0.897 |
| 18 | 1.01 | 0.0425 | 0.1320 | 0.2650 | 0.0001 | 1.20 |
| 19 | 1.02 | 0.0434 | 0.1365 | 0.2743 | 0.0002 | 1.16 |
| 20 | 1.06 | 0.0330 | 0.1045 | 0.2101 | 0.0001 | 1.52 |
| 21 | 1.06 | 0.0500 | 0.1559 | 0.3130 | 0.0001 | 1.02 |
| 22 | 1.09 | 0.1099 | 0.3364 | 0.6742 | 0.0002 | 0.473 |
| 23 | 1.10 | 0.0642 | 0.1982 | 0.3976 | 0.0001 | 0.803 |
| 24 | 1.15 | 0.1084 | 0.3305 | 0.6620 | 0.0001 | 0.482 |
| 25 | 1.17 | 0.0509 | 0.1581 | 0.3172 | 0.0001 | 1.01 |
| 26 | 1.20 | 0.0372 | 0.1157 | 0.2323 | 0.0002 | 1.37 |
| 27 | 1.23 | 0.0460 | 0.1442 | 0.2896 | 0.0001 | 1.10 |
| 28 | 1.24 | 0.0814 | 0.2500 | 0.5014 | 0.0002 | 0.636 |
| 29 | 1.25 | 0.0572 | 0.1780 | 0.3573 | 0.0001 | 0.894 |
| 30 | 1.27 | 0.0627 | 0.1971 | 0.3962 | 0.0001 | 0.807 |
| 31 | 1.27 | 0.0607 | 0.1877 | 0.3766 | 0.0003 | 0.846 |
| 32 | 1.35 | 0.0792 | 0.2451 | 0.4919 | 0.0002 | 0.649 |
| 33 | 1.40 | 0.0839 | 0.2591 | 0.5197 | 0.0002 | 0.614 |
| 34 | 1.40 | 0.0719 | 0.2243 | 0.4507 | 0.0001 | 0.709 |
| 35 | 1.46 | 0.0834 | 0.2576 | 0.5168 | 0.0002 | 0.618 |
| 36 | 1.50 | 0.0648 | 0.2025 | 0.4067 | 0.0001 | 0.786 |
| 37 | 1.52 | 0.0831 | 0.2566 | 0.5148 | 0.0005 | 0.619 |
| 38 | 1.53 | 0.1152 | 0.3538 | 0.7095 | 0.0002 | 0.450 |
| 39 | 1.55 | 0.0877 | 0.2713 | 0.5443 | 0.0002 | 0.586 |
| 40 | 1.63 | 0.1117 | 0.3429 | 0.6880 | 0.0007 | 0.463 |
| 41 | 1.67 | 0.0831 | 0.2578 | 0.5173 | 0.0004 | 0.616 |
| 42 | 1.69 | 0.0918 | 0.2827 | 0.5669 | 0.0002 | 0.563 |
| 43 | 1.74 | 0.1461 | 0.4472 | 0.8963 | 0.0001 | 0.356 |
| 44 | 1.79 | 0.0866 | 0.2672 | 0.5359 | 0.0006 | 0.594 |
| 45 | 1.85 | 0.1176 | 0.3625 | 0.7271 | 0.0007 | 0.438 |
| 46 | 1.89 | 0.1016 | 0.3124 | 0.6263 | 0.0006 | 0.509 |
| 47 | 1.93 | 0.1009 | 0.3126 | 0.6273 | 0.0007 | 0.508 |
| 48 | 1.97 | 0.0995 | 0.3045 | 0.6103 | 0.0011 | 0.521 |
| 49 | 2.01 | 0.1588 | 0.4853 | 0.9726 | 0.0010 | 0.327 |
| 50 | 2.05 | 0.1183 | 0.3637 | 0.7292 | 0.0015 | 0.436 |
| 51 | 2.08 | 0.1106 | 0.3381 | 0.6775 | 0.0009 | 0.470 |
| 52 | 2.15 | 0.0914 | 0.2808 | 0.5631 | 0.0010 | 0.565 |
| 53 | 2.17 | 0.1089 | 0.3348 | 0.6713 | 0.0017 | 0.473 |
| 54 | 2.22 | 0.1468 | 0.4501 | 0.9024 | 0.0010 | 0.353 |
| 55 | 2.26 | 0.1470 | 0.4502 | 0.9023 | 0.0009 | 0.353 |
| 56 | 2.33 | 0.1452 | 0.4444 | 0.8907 | 0.0014 | 0.357 |
| 57 | 2.34 | 0.1266 | 0.3850 | 0.7711 | 0.0010 | 0.412 |
| 58 | 2.44 | 0.1575 | 0.4794 | 0.9604 | 0.0015 | 0.331 |
| 59 | 2.48 | 0.1598 | 0.4845 | 0.9702 | 0.0016 | 0.327 |
| 60 | 2.54 | 0.1221 | 0.3728 | 0.7471 | 0.0021 | 0.424 |
| 61 | 2.55 | 0.1360 | 0.4168 | 0.8355 | 0.0022 | 0.380 |
| 62 | 2.57 | 0.1336 | 0.4111 | 0.8243 | 0.0025 | 0.385 |
| 63 | 2.57 | 0.1113 | 0.3405 | 0.6824 | 0.0015 | 0.465 |
| 64 | 2.62 | 0.1341 | 0.4094 | 0.8203 | 0.0020 | 0.387 |
| 65 | 2.67 | 0.1427 | 0.4338 | 0.8688 | 0.0035 | 0.364 |
| 66 | 2.70 | 0.1263 | 0.3845 | 0.7703 | 0.0052 | 0.408 |
| 67 | 2.75 | 0.1299 | 0.3974 | 0.7964 | 0.0032 | 0.397 |
| 68 | 2.80 | 0.1545 | 0.4691 | 0.9395 | 0.0044 | 0.336 |
| 69 | 2.88 | 0.1668 | 0.5042 | 1.0094 | 0.0019 | 0.314 |
| 70 | 2.91 | 0.1234 | 0.3744 | 0.7497 | 0.0012 | 0.424 |
| 71 | 2.92 | 0.1286 | 0.3894 | 0.7796 | 0.0020 | 0.407 |
| 72 | 2.95 | 0.1557 | 0.4739 | 0.9492 | 0.0026 | 0.334 |
| 73 | 3.01 | 0.1553 | 0.4692 | 0.9393 | 0.0032 | 0.337 |
| 74 | 3.03 | 0.2187 | 0.6594 | 1.3196 | 0.0018 | 0.241 |
| 75 | 3.07 | 0.1685 | 0.5122 | 1.0259 | 0.0042 | 0.308 |
| 76 | 3.14 | 0.1836 | 0.5523 | 1.1051 | 0.0047 | 0.286 |
| 77 | 3.20 | 0.1657 | 0.5055 | 1.0128 | 0.0046 | 0.312 |
| 78 | 3.25 | 0.1998 | 0.6026 | 1.2060 | 0.0062 | 0.261 |
| 79 | 3.31 | 0.1687 | 0.5077 | 1.0159 | 0.0082 | 0.309 |
| 80 | 3.34 | 0.1671 | 0.5061 | 1.0134 | 0.0009 | 0.314 |
| 81 | 3.37 | 0.1997 | 0.5952 | 1.1898 | 0.0038 | 0.266 |
| 82 | 3.41 | 0.1946 | 0.5872 | 1.1755 | 0.0032 | 0.270 |
| 83 | 3.45 | 0.1959 | 0.5930 | 1.1874 | 0.0043 | 0.266 |
| 84 | 3.53 | 0.1845 | 0.5556 | 1.1119 | 0.0039 | 0.284 |
| 85 | 3.53 | 0.1537 | 0.4575 | 0.9145 | 0.0025 | 0.346 |
| 86 | 3.57 | 0.1759 | 0.5233 | 1.0460 | 0.0027 | 0.303 |
| 87 | 3.67 | 0.1758 | 0.5214 | 1.0418 | 0.0026 | 0.304 |
| 88 | 3.73 | 0.1886 | 0.5672 | 1.1350 | 0.0049 | 0.278 |
| 89 | 3.79 | 0.1932 | 0.5743 | 1.1479 | 0.0114 | 0.272 |
| 90 | 3.82 | 0.2061 | 0.6172 | 1.2347 | 0.0133 | 0.252 |
| 91 | 3.89 | 0.1507 | 0.4435 | 0.8854 | 0.0034 | 0.356 |
| 92 | 3.90 | 0.1367 | 0.3998 | 0.7977 | 0.0099 | 0.389 |
| 93 | 3.94 | 0.1716 | 0.5156 | 1.0322 | 0.0040 | 0.306 |
| 94 | 3.96 | 0.1553 | 0.4599 | 0.9189 | 0.0077 | 0.340 |
| 95 | 4.04 | 0.1786 | 0.5250 | 1.0481 | 0.0069 | 0.299 |
| 96 | 4.09 | 0.1373 | 0.4008 | 0.7998 | 0.0120 | 0.386 |
| 97 | 4.10 | 0.2126 | 0.6316 | 1.2623 | 0.0048 | 0.250 |
| 98 | 4.24 | 0.1795 | 0.5241 | 1.0457 | 0.0246 | 0.290 |
| 99 | 4.29 | 0.1437 | 0.4289 | 0.8584 | 0.0248 | 0.351 |
| 100 | 4.31 | 0.1801 | 0.5264 | 1.0506 | 0.0070 | 0.298 |
| 101 | 4.39 | 0.1845 | 0.5445 | 1.0884 | 0.0141 | 0.285 |
| 102 | 4.46 | 0.1640 | 0.4803 | 0.9592 | 0.0157 | 0.321 |
| 103 | 4.50 | 0.1921 | 0.5558 | 1.1082 | 0.0337 | 0.270 |
| 104 | 4.53 | 0.1715 | 0.5084 | 1.0170 | 0.0108 | 0.307 |
| 105 | 4.58 | 0.2146 | 0.6252 | 1.2474 | 0.0214 | 0.246 |
| 106 | 4.67 | 0.2198 | 0.6373 | 1.2713 | 0.0221 | 0.241 |
| 107 | 4.84 | 0.1799 | 0.5193 | 1.0355 | 0.0155 | 0.298 |
| 108 | 4.85 | 0.2346 | 0.6715 | 1.3375 | 0.0154 | 0.232 |
| 109 | 5.02 | 0.2041 | 0.5839 | 1.1630 | 0.0449 | 0.253 |
| 110 | 5.14 | 0.1745 | 0.4980 | 0.9921 | 0.0835 | 0.274 |
| 111 | 5.20 | 0.1868 | 0.5309 | 1.0569 | 0.0399 | 0.279 |
| 112 | 5.30 | 0.1576 | 0.4433 | 0.8812 | 0.1868 | 0.253 |
| 113 | 5.56 | 0.1842 | 0.5176 | 1.0296 | 0.0632 | 0.274 |
| 114 | 8.79 | 0.0940 | 0.2477 | 0.4892 | 0.1361 | 0.415 |
| 115 | 8.80 | 0.0690 | 0.1852 | 0.3667 | 0.1799 | 0.436 |
| 116 | 8.96 | 0.0606 | 0.1618 | 0.3202 | 0.2340 | 0.402 |
| 117 | 9.09 | 0.0801 | 0.2320 | 0.4637 | the rule fails | none |
| 118 | 9.25 | 0.0293 | 0.0819 | 0.1629 | the rule fails | none |
| 119 | 9.27 | 0.0447 | 0.1202 | 0.2380 | 0.2863 | 0.392 |
| 120 | 9.37 | 0.0516 | 0.1443 | 0.2870 | 0.0000 | 1.10 |
| 121 | 9.65 | 0.0451 | 0.1383 | 0.2778 | the rule fails | none |
| 122 | 9.70 | 0.0268 | 0.0832 | 0.1675 | the rule fails | none |
| 123 | 9.84 | 0.0300 | 0.0881 | 0.1762 | 0.0000 | 1.81 |
| 124 | 9.85 | 0.0570 | 0.1711 | 0.3430 | 0.1751 | 0.460 |
| 125 | 10.22 | 0.0910 | 0.2486 | 0.4918 | 0.4048 | 0.244 |
| 126 | 10.33 | 0.0335 | 0.0918 | 0.1816 | the rule fails | none |
| 127 | 10.38 | 0.0316 | 0.0866 | 0.1714 | 0.0202 | 1.49 |
| 128 | 10.43 | 0.0734 | 0.1940 | 0.3820 | 0.2208 | 0.384 |
| 129 | 10.59 | 0.0648 | 0.1704 | 0.3353 | 0.3096 | 0.332 |
| 130 | 10.65 | 0.0358 | 0.0942 | 0.1855 | 0.0026 | 1.64 |
| 131 | 10.75 | 0.0305 | 0.0832 | 0.1645 | 0.1954 | 0.571 |
| 132 | 10.81 | 0.0282 | 0.0748 | 0.1474 | 0.0003 | 2.12 |
| 133 | 10.96 | 0.0289 | 0.0752 | 0.1478 | 0.3014 | 0.423 |
| 134 | 11.14 | 0.0528 | 0.1400 | 0.2757 | 0.0147 | 1.03 |
| 135 | 11.30 | 0.0232 | 0.0609 | 0.1198 | 0.6880 | 0.213 |

Over the whole mesh at 300 K, with the branches numbered by frequency and the means weighted by heat capacity:

| Branch | Mean THz | Heat capacity (kJ/(m³ K)) | Mean speed (km/s) | Mean width (THz) | Particle conductivity (mW/(m K)) |
| --- | --- | --- | --- | --- | --- |
| 1 | 0.33 | 10.5 | 0.484 | 0.1206 | 5.3 |
| 2 | 0.41 | 10.5 | 0.539 | 0.0983 | 7.5 |
| 3 | 0.48 | 10.5 | 0.386 | 0.1057 | 2.4 |
| 4 | 0.54 | 10.6 | 0.328 | 0.1173 | 0.9 |
| 5 | 0.59 | 10.6 | 0.251 | 0.1388 | 0.4 |
| 6 | 0.63 | 10.6 | 0.231 | 0.1314 | 0.3 |
| 7 | 0.67 | 10.6 | 0.228 | 0.1339 | 0.3 |
| 8 | 0.70 | 10.6 | 0.234 | 0.1422 | 0.3 |
| 9 | 0.73 | 10.5 | 0.161 | 0.1523 | 0.1 |
| 10 | 0.76 | 10.5 | 0.167 | 0.1478 | 0.2 |
| 11 | 0.79 | 10.5 | 0.171 | 0.1465 | 0.2 |
| 12 | 0.83 | 10.5 | 0.160 | 0.1518 | 0.1 |
| 13 | 0.86 | 10.5 | 0.176 | 0.1567 | 0.2 |
| 14 | 0.89 | 10.5 | 0.160 | 0.1518 | 0.1 |
| 15 | 0.92 | 10.5 | 0.161 | 0.1521 | 0.1 |
| 16 | 0.95 | 10.5 | 0.166 | 0.1420 | 0.2 |
| 17 | 0.97 | 10.5 | 0.148 | 0.1477 | 0.1 |
| 18 | 1.00 | 10.5 | 0.130 | 0.1479 | 0.1 |
| 19 | 1.02 | 10.5 | 0.136 | 0.1455 | 0.1 |
| 20 | 1.05 | 10.5 | 0.138 | 0.1625 | 0.1 |
| 21 | 1.07 | 10.5 | 0.152 | 0.1679 | 0.1 |
| 22 | 1.09 | 10.5 | 0.146 | 0.1816 | 0.1 |
| 23 | 1.12 | 10.5 | 0.121 | 0.1773 | 0.1 |
| 24 | 1.14 | 10.5 | 0.132 | 0.1930 | 0.1 |
| 25 | 1.17 | 10.5 | 0.151 | 0.1803 | 0.1 |
| 26 | 1.19 | 10.5 | 0.137 | 0.1712 | 0.1 |
| 27 | 1.22 | 10.5 | 0.147 | 0.1880 | 0.1 |
| 28 | 1.24 | 10.5 | 0.154 | 0.2115 | 0.1 |
| 29 | 1.27 | 10.5 | 0.154 | 0.2151 | 0.1 |
| 30 | 1.29 | 10.5 | 0.147 | 0.2122 | 0.1 |
| 31 | 1.33 | 10.5 | 0.160 | 0.2251 | 0.1 |
| 32 | 1.36 | 10.5 | 0.140 | 0.2278 | 0.1 |
| 33 | 1.39 | 10.5 | 0.143 | 0.2446 | 0.1 |
| 34 | 1.42 | 10.5 | 0.142 | 0.2343 | 0.1 |
| 35 | 1.45 | 10.5 | 0.148 | 0.2515 | 0.1 |
| 36 | 1.48 | 10.5 | 0.182 | 0.2591 | 0.1 |
| 37 | 1.52 | 10.5 | 0.173 | 0.2648 | 0.1 |
| 38 | 1.56 | 10.5 | 0.139 | 0.2922 | 0.0 |
| 39 | 1.59 | 10.5 | 0.162 | 0.2993 | 0.1 |
| 40 | 1.63 | 10.5 | 0.145 | 0.3065 | 0.0 |
| 41 | 1.67 | 10.5 | 0.162 | 0.3033 | 0.1 |
| 42 | 1.71 | 10.5 | 0.186 | 0.2983 | 0.1 |
| 43 | 1.76 | 10.5 | 0.204 | 0.3181 | 0.1 |
| 44 | 1.81 | 10.5 | 0.181 | 0.3244 | 0.1 |
| 45 | 1.86 | 10.5 | 0.191 | 0.3331 | 0.1 |
| 46 | 1.90 | 10.5 | 0.168 | 0.3322 | 0.1 |
| 47 | 1.93 | 10.5 | 0.154 | 0.3521 | 0.0 |
| 48 | 1.97 | 10.5 | 0.148 | 0.3413 | 0.0 |
| 49 | 2.01 | 10.5 | 0.156 | 0.3565 | 0.0 |
| 50 | 2.05 | 10.5 | 0.184 | 0.3657 | 0.1 |
| 51 | 2.09 | 10.5 | 0.187 | 0.3777 | 0.1 |
| 52 | 2.14 | 10.5 | 0.203 | 0.3676 | 0.1 |
| 53 | 2.18 | 10.5 | 0.185 | 0.3530 | 0.1 |
| 54 | 2.22 | 10.5 | 0.208 | 0.3912 | 0.1 |
| 55 | 2.27 | 10.4 | 0.244 | 0.4107 | 0.1 |
| 56 | 2.31 | 10.4 | 0.203 | 0.4110 | 0.1 |
| 57 | 2.35 | 10.4 | 0.227 | 0.4039 | 0.1 |
| 58 | 2.40 | 10.4 | 0.231 | 0.4112 | 0.1 |
| 59 | 2.44 | 10.4 | 0.193 | 0.4103 | 0.1 |
| 60 | 2.48 | 10.4 | 0.203 | 0.3956 | 0.1 |
| 61 | 2.52 | 10.4 | 0.178 | 0.4270 | 0.1 |
| 62 | 2.56 | 10.4 | 0.175 | 0.4184 | 0.1 |
| 63 | 2.59 | 10.4 | 0.156 | 0.4153 | 0.0 |
| 64 | 2.62 | 10.4 | 0.169 | 0.4226 | 0.0 |
| 65 | 2.66 | 10.4 | 0.174 | 0.4185 | 0.0 |
| 66 | 2.71 | 10.4 | 0.195 | 0.4157 | 0.1 |
| 67 | 2.76 | 10.4 | 0.163 | 0.4191 | 0.0 |
| 68 | 2.80 | 10.4 | 0.208 | 0.4240 | 0.1 |
| 69 | 2.84 | 10.4 | 0.229 | 0.4170 | 0.1 |
| 70 | 2.88 | 10.4 | 0.254 | 0.4386 | 0.1 |
| 71 | 2.94 | 10.4 | 0.215 | 0.4725 | 0.1 |
| 72 | 2.97 | 10.4 | 0.199 | 0.4669 | 0.1 |
| 73 | 3.02 | 10.4 | 0.186 | 0.4823 | 0.0 |
| 74 | 3.06 | 10.4 | 0.176 | 0.4763 | 0.0 |
| 75 | 3.10 | 10.3 | 0.206 | 0.5046 | 0.1 |
| 76 | 3.15 | 10.3 | 0.214 | 0.5053 | 0.1 |
| 77 | 3.20 | 10.3 | 0.217 | 0.5000 | 0.1 |
| 78 | 3.25 | 10.3 | 0.185 | 0.4961 | 0.0 |
| 79 | 3.31 | 10.3 | 0.180 | 0.5190 | 0.0 |
| 80 | 3.36 | 10.3 | 0.166 | 0.4995 | 0.0 |
| 81 | 3.41 | 10.3 | 0.195 | 0.5387 | 0.1 |
| 82 | 3.47 | 10.3 | 0.183 | 0.5157 | 0.0 |
| 83 | 3.51 | 10.3 | 0.193 | 0.5209 | 0.1 |
| 84 | 3.55 | 10.3 | 0.214 | 0.5416 | 0.1 |
| 85 | 3.60 | 10.3 | 0.208 | 0.5118 | 0.1 |
| 86 | 3.64 | 10.3 | 0.221 | 0.5249 | 0.1 |
| 87 | 3.69 | 10.3 | 0.200 | 0.5242 | 0.0 |
| 88 | 3.74 | 10.3 | 0.177 | 0.5606 | 0.0 |
| 89 | 3.79 | 10.2 | 0.214 | 0.5814 | 0.1 |
| 90 | 3.83 | 10.2 | 0.166 | 0.5536 | 0.0 |
| 91 | 3.88 | 10.2 | 0.157 | 0.5094 | 0.0 |
| 92 | 3.92 | 10.2 | 0.155 | 0.5017 | 0.0 |
| 93 | 3.97 | 10.2 | 0.219 | 0.5073 | 0.1 |
| 94 | 4.01 | 10.2 | 0.190 | 0.5180 | 0.0 |
| 95 | 4.06 | 10.2 | 0.237 | 0.5116 | 0.1 |
| 96 | 4.11 | 10.2 | 0.227 | 0.5402 | 0.1 |
| 97 | 4.18 | 10.2 | 0.263 | 0.5755 | 0.1 |
| 98 | 4.24 | 10.2 | 0.136 | 0.5430 | 0.0 |
| 99 | 4.28 | 10.2 | 0.141 | 0.5119 | 0.0 |
| 100 | 4.33 | 10.1 | 0.188 | 0.5283 | 0.0 |
| 101 | 4.40 | 10.1 | 0.184 | 0.5419 | 0.0 |
| 102 | 4.44 | 10.1 | 0.158 | 0.5446 | 0.0 |
| 103 | 4.49 | 10.1 | 0.132 | 0.5870 | 0.0 |
| 104 | 4.57 | 10.1 | 0.209 | 0.5727 | 0.1 |
| 105 | 4.61 | 10.1 | 0.223 | 0.6067 | 0.1 |
| 106 | 4.68 | 10.1 | 0.255 | 0.6076 | 0.1 |
| 107 | 4.79 | 10.1 | 0.270 | 0.5705 | 0.1 |
| 108 | 4.89 | 10.0 | 0.327 | 0.6322 | 0.1 |
| 109 | 5.07 | 10.0 | 0.234 | 0.5938 | 0.1 |
| 110 | 5.15 | 10.0 | 0.120 | 0.5949 | 0.0 |
| 111 | 5.25 | 10.0 | 0.246 | 0.5914 | 0.1 |
| 112 | 5.33 | 9.9 | 0.146 | 0.6082 | 0.0 |
| 113 | 5.54 | 9.9 | 0.130 | 0.6569 | 0.0 |
| 114 | 8.79 | 9.0 | 0.134 | 0.4259 | 0.0 |
| 115 | 8.87 | 9.0 | 0.225 | 0.3271 | 0.1 |
| 116 | 8.95 | 8.9 | 0.100 | 0.4788 | 0.0 |
| 117 | 9.08 | 8.9 | 0.078 | the rule fails | 0.0 |
| 118 | 9.26 | 8.8 | 0.058 | the rule fails | 0.0 |
| 119 | 9.29 | 8.8 | 0.092 | 0.4897 | 0.0 |
| 120 | 9.35 | 8.8 | 0.059 | 1.1063 | 0.0 |
| 121 | 9.67 | 8.7 | 0.085 | the rule fails | 0.0 |
| 122 | 9.71 | 8.7 | 0.058 | the rule fails | 0.0 |
| 123 | 9.79 | 8.6 | 0.126 | 0.4299 | 0.0 |
| 124 | 9.86 | 8.6 | 0.052 | 1.2007 | 0.0 |
| 125 | 10.22 | 8.5 | 0.113 | 0.6804 | 0.0 |
| 126 | 10.33 | 8.5 | 0.035 | the rule fails | 0.0 |
| 127 | 10.40 | 8.4 | 0.065 | 0.4866 | 0.0 |
| 128 | 10.44 | 8.4 | 0.098 | 0.3728 | 0.0 |
| 129 | 10.60 | 8.4 | 0.078 | 0.3549 | 0.0 |
| 130 | 10.68 | 8.3 | 0.079 | 0.8341 | 0.0 |
| 131 | 10.77 | 8.3 | 0.081 | 0.5173 | 0.0 |
| 132 | 10.84 | 8.3 | 0.131 | 0.2457 | 0.0 |
| 133 | 10.98 | 8.2 | 0.128 | 0.3353 | 0.0 |
| 134 | 11.18 | 8.1 | 0.116 | 0.5305 | 0.0 |
| 135 | 11.34 | 8.1 | 0.157 | 0.3832 | 0.0 |

The heat capacity comes to 1.36 MJ/(m³ K), and the last column to 0.0249 W/(m K). The mean mode moves at 0.18 km/s and has a width of 0.40 THz, against a mean spacing between branches of 11.40/135 = 0.084 THz. Weighted by the particle conductivity, the median speed is 0.83 km/s, the median lifetime 2.8 ps and the median mean free path 2.4 nm.

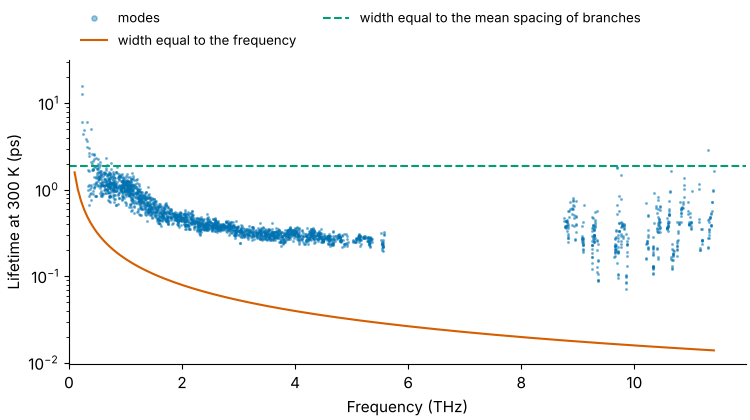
The lifetimes at 300 K of 2,500 modes of S5, picked at random from the mesh's distinct wave vectors. Modes below the dashed line overlap their neighbours, as do some above it where branches crowd. Below the solid line a mode would hardly oscillate, and none of those drawn lies there. The short lifetimes in flat branches from 9.1 THz up are probably artefacts of the rule for isotopes, which fails there.

#### The conductivity

Conductivities are in W/(m K). x, y and z are the Cartesian axes in which the conventional cell's unit vectors are a = (1.000, 0.000, 0.000), b = (−0.062, 0.998, 0.000), c = (−0.140, −0.207, 0.968).

| T (K) | xx | yy | zz | yz | xz | xy | Mean as particles | Mean between branches | Mean in total | Width ÷ frequency, capped at 100%, mean by heat capacity |
| --- | --- | --- | --- | --- | --- | --- | --- | --- | --- | --- |
| 50 | 0.310 | 0.291 | 0.188 | 0.044 | 0.019 | −0.032 | 0.150 | 0.113 | 0.263 | 2.6% |
| 100 | 0.282 | 0.265 | 0.205 | 0.028 | 0.013 | −0.027 | 0.074 | 0.177 | 0.251 | 5.1% |
| 150 | 0.283 | 0.257 | 0.213 | 0.022 | 0.017 | −0.024 | 0.049 | 0.202 | 0.251 | 7.4% |
| 200 | 0.285 | 0.252 | 0.217 | 0.020 | 0.021 | −0.022 | 0.037 | 0.214 | 0.251 | 9.6% |
| 300 | 0.288 | 0.244 | 0.218 | 0.016 | 0.027 | −0.019 | 0.025 | 0.225 | 0.250 | 14.0% |
| 400 | 0.291 | 0.238 | 0.217 | 0.014 | 0.032 | −0.017 | 0.019 | 0.230 | 0.249 | 18.5% |
| 500 | 0.294 | 0.232 | 0.215 | 0.013 | 0.036 | −0.014 | 0.015 | 0.232 | 0.247 | 22.9% |
| 600 | 0.296 | 0.227 | 0.212 | 0.012 | 0.039 | −0.013 | 0.013 | 0.233 | 0.245 | 27.4% |
| 750 | 0.299 | 0.221 | 0.208 | 0.011 | 0.044 | −0.010 | 0.010 | 0.233 | 0.243 | 34.2% |
| 900 | 0.302 | 0.215 | 0.204 | 0.010 | 0.048 | −0.008 | 0.008 | 0.232 | 0.240 | 40.8% |

At 300 K the principal values are 0.199, 0.251 and 0.301, and the terms between branches give 90% of the mean. From 300 to 600 K the mean goes as T to the power −0.03, where particles with a classical heat capacity would give −1. The value at 50 K hangs on few modes, and is the least sure.

With the heat capacity C, the mean conductivity gives the diffusivity κ/C, which sets how fast a change of temperature spreads, and the effusivity √(κC), which sets how much heat a surface takes up.

| T (K) | κ (W/(m K)) | C (MJ/(m³ K)) | Diffusivity (mm²/s) | Effusivity (W √s/(m² K)) |
| --- | --- | --- | --- | --- |
| 100 | 0.251 | 1.08 | 0.232 | 520 |
| 300 | 0.250 | 1.36 | 0.184 | 580 |
| 600 | 0.245 | 1.41 | 0.174 | 590 |

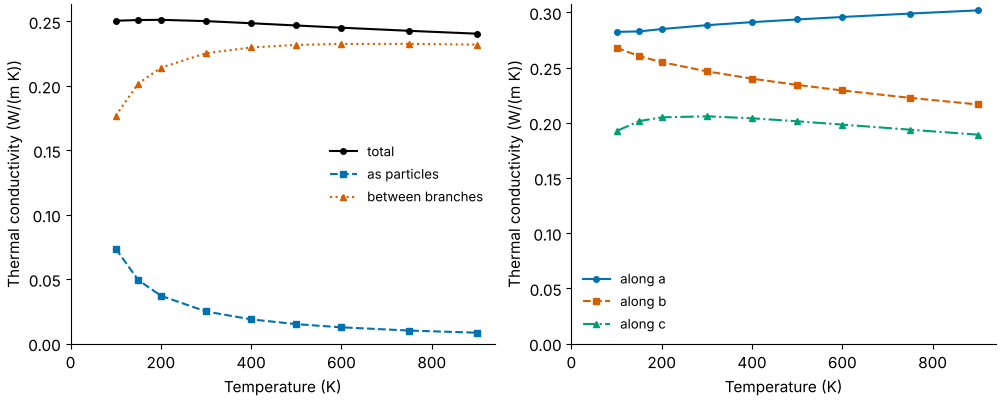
The lattice's thermal conductivity of S5, from the first run (on a mesh, with Lorentzian lines), as the mean over directions with its two parts (left), and in total along the conventional cell's axes (right).

#### Which phonons carry it

| Frequency (THz) | Particle conductivity at 300 K (mW/(m K)) |
| --- | --- |
| 0.00 to 0.57 | 16.2 |
| 0.57 to 1.14 | 3.0 |
| 1.14 to 1.71 | 1.3 |
| 1.71 to 2.28 | 0.9 |
| 2.28 to 2.85 | 0.9 |
| 2.85 to 3.42 | 0.7 |
| 3.42 to 3.99 | 0.6 |
| 3.99 to 4.56 | 0.5 |
| 4.56 to 5.13 | 0.4 |
| 5.13 to 5.70 | 0.1 |
| 5.70 to 6.27 | 0.0 |
| 6.27 to 6.84 | 0.0 |
| 6.84 to 7.41 | 0.0 |
| 7.41 to 7.99 | 0.0 |
| 7.99 to 8.56 | 0.0 |
| 8.56 to 9.13 | 0.1 |
| 9.13 to 9.70 | 0.0 |
| 9.70 to 10.27 | 0.0 |
| 10.27 to 10.84 | 0.1 |
| 10.84 to 11.41 | 0.1 |

| Mean free path up to (nm) | Share of the particle conductivity |
| --- | --- |
| 0.030 | 0.3% |
| 0.060 | 2.9% |
| 0.12 | 14.8% |
| 0.24 | 26.9% |
| 0.48 | 34.0% |
| 0.96 | 40.6% |
| 1.9 | 47.8% |
| 3.9 | 55.2% |
| 7.7 | 68.4% |
| 15 | 91.8% |

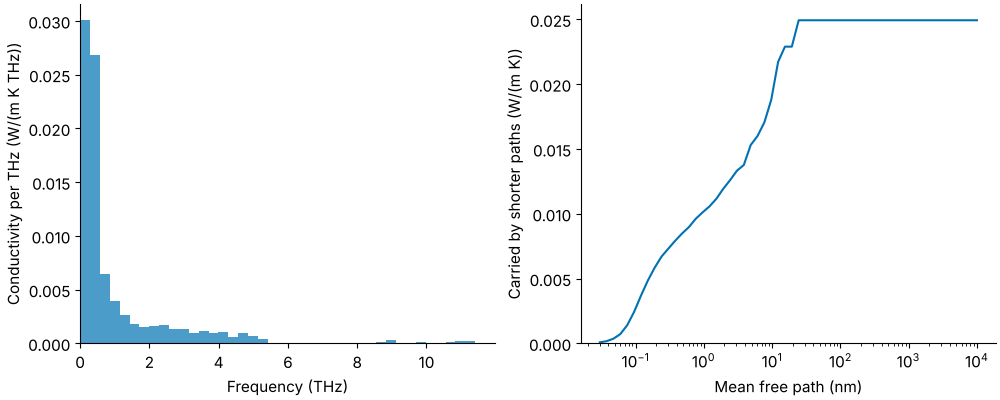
Which phonons of S5 carry the particle part of the conductivity at 300 K, by frequency (left) and accumulated over mean free path (right). Half of it comes from under 0.4 THz, and half from paths shorter than 2.4 nm.

Walls a distance L apart add a rate of about v/L to each mode. This is the mean conductivity with them, taking the terms between branches as unchanged, beside that of an isotopically pure crystal.

| T (K) | Large crystal | L = 10 nm | L = 30 nm | L = 100 nm | L = 1,000 nm | No isotopes |
| --- | --- | --- | --- | --- | --- | --- |
| 100 | 0.251 | 0.218 | 0.230 | 0.241 | 0.249 | 0.251 |
| 300 | 0.250 | 0.244 | 0.247 | 0.249 | 0.250 | 0.251 |
| 600 | 0.245 | 0.243 | 0.244 | 0.245 | 0.245 | 0.246 |

#### Convergence

At 300 K, as means over directions in W/(m K):

| Run | Wave vectors | Range of the constants (Å) | As particles | Between branches | Total |
| --- | --- | --- | --- | --- | --- |
| Main | 108 | 6.59 | 0.025 | 0.225 | 0.250 |
| Coarser mesh | 48 | 6.59 | 0.020 | 0.225 | 0.245 |
| Coarser mesh and shorter range | 48 | 5.40 | 0.020 | 0.225 | 0.246 |

The bar below also uses the test against r²SCAN+rVV10 that was made for the thermal expansion, in which the potential's harmonic forces were 1.01 times DFT's, and its anharmonic ones 1.02 times.

The runs' differences give an error bar on the mean at 300 K. Where the finer mesh gives more, what a mesh misses is taken to go as its spacing. The particle part goes as the harmonic constants to the power 3.5, over the square of the cubic ones, and the coherence roughly as the root of the harmonic ones. Scaling each set to match DFT's forces gives the last two rows.

| Source | Arithmetic | Change (W/(m K)) |
| --- | --- | --- |
| Mesh, carried on to an endless one | (0.250 − 0.245)/(∛(108/48) − 1) | 0.016 |
| Range of the constants | 0.246 − 0.245 | 0.001 |
| The potential against DFT, in the particle part | 0.025 × (1.02²/1.01^3.5 − 1) | 0.000 |
| The potential against DFT, in the coherence | 0.225 × (1/√1.01 − 1) | −0.001 |

The root of the sum of their squares is 0.016 W/(m K).

A finite mesh misses the longest sound waves, and relaxation times treat collisions that keep the crystal momentum as if they resisted the flow. Both tend to make the value too low, and leaving out four-phonon scattering and defects makes it too high.

### The polymorph's values

At 300 K the mean is 0.250 ± 0.016 W/(m K). That bar is the mean's alone, and covers the mesh and the range of the third-order constants, and the potential's difference from DFT. It doesn't cover the harmonic supercell's size, four-phonon scattering, the shift of frequencies with temperature or defects, which may matter more.

At 300 K S5 conducts 0.288, 0.247 and 0.206 W/(m K) along its conventional axes a, b and c. Half of its particle part comes from mean free paths under 2.4 nm, and grains of 30 nm would bring the mean down to 0.247 W/(m K).

In S5 the modes' widths at 300 K average 14% of their frequencies, counting none as over 100%, and modes wider than their frequency hold 0.0% of the heat capacity. The theory takes the widths to be small, so the value is far rougher than its bar. In S5 48% of the rms force at 300 K isn't harmonic, so its values at that temperature and above are rough. No separate long-range electric term is added to the phonons, so the splitting of longitudinal from transverse optical modes is missing at Γ and rough near it. The values are for a perfect crystal, and assume that the phase survives at each temperature.

The terms between branches here have Lorentzian lines, which overstate the pairs of modes that lie far apart in frequency. A rough test took the modes as damped oscillators instead, with 16 wave vectors, a small supercell and the widths found before. At 300 K it lowers the mean conductivity of S5 by 10%, or 15% in the worst direction. So the values with Lorentzians are probably too high by about that much, which their bars don't cover.

These values are the first run's, whose Lorentzian lines overstate the terms between branches. Those of the later run, with no mesh and with damped oscillators, replace them.

Further known sources of error: the Lorentzian lines, which overstate the terms between branches.

## Inelastic neutron scattering of polymorph S5

The phonons here are calculated in the learned interatomic potential that was used for the structure search.

A neutron that creates a phonon loses that phonon's energy, so the scattering at each momentum transfer Q maps the spectrum. For one mode of angular frequency ω and eigenvector e, the strength is |Σ b·exp(−Q·U·Q/2)·(Q·e)/√m|²·(n + 1)·ħ/(2ω). Σ runs over the primitive cell's N atoms, b is the natural element's coherent scattering length in pymatgen's table, U the atom's mean square displacement, m its mass and n the mode's occupation. The dynamical matrix is taken at Q with the atoms' positions in its phases, so e already holds the phase factor through which the atoms interfere. S(Q, E) is the sum of the strengths in an energy bin, averaged over the directions of Q, and divided by N and by the bin's width. Modes under 0.1 THz are left out.

### Polymorph S5

The phonons are the learned potential's, from a supercell of 225 atoms. In each of 40 shells of Q, 0.25 1/Å thick, 100 vectors were drawn at random. The table gives S(Q, E) in thousandths of fm² per meV and atom, averaged over ranges of Q in 1/Å. Empty rows are skipped. Below the optical modes the scattering comes from few of the vectors, and is the least sure. Warming fills the low modes, but its thermal factor also weakens every one-phonon line, so the warm spectrum can lie under the cold one at high energies.

| Energy (meV) | 20 K, Q 0 to 2 | 20 K, Q 2 to 4 | 20 K, Q 4 to 6 | 20 K, Q 6 to 8 | 20 K, Q 8 to 10 | 300 K, Q 2 to 10 |
| --- | --- | --- | --- | --- | --- | --- |
| 0.0 to 1.2 | 6.0 | 152.4 | 331.8 | 452.0 | 861.7 | 1176.5 |
| 1.2 to 2.5 | 43.3 | 457.2 | 1018.3 | 1788.8 | 2394.4 | 2428.7 |
| 2.5 to 3.7 | 45.4 | 421.7 | 979.6 | 1682.0 | 2391.2 | 1867.9 |
| 3.7 to 4.9 | 40.2 | 374.0 | 865.1 | 1469.8 | 2201.2 | 1457.4 |
| 4.9 to 6.1 | 27.1 | 248.8 | 545.8 | 967.3 | 1382.3 | 783.4 |
| 6.1 to 7.4 | 20.2 | 162.9 | 378.9 | 634.4 | 866.5 | 411.0 |
| 7.4 to 8.6 | 18.8 | 149.9 | 360.2 | 611.0 | 801.5 | 337.7 |
| 8.6 to 9.8 | 18.7 | 140.7 | 345.0 | 568.3 | 774.8 | 288.5 |
| 9.8 to 11.0 | 20.1 | 145.4 | 347.5 | 597.4 | 822.4 | 285.4 |
| 11.0 to 12.3 | 19.1 | 132.1 | 318.4 | 521.1 | 709.7 | 245.4 |
| 12.3 to 13.5 | 17.5 | 115.2 | 282.8 | 486.9 | 647.5 | 207.0 |
| 13.5 to 14.7 | 14.2 | 93.3 | 241.8 | 404.6 | 540.3 | 165.4 |
| 14.7 to 15.9 | 14.5 | 98.2 | 241.8 | 401.8 | 556.2 | 163.7 |
| 15.9 to 17.2 | 15.0 | 93.7 | 227.7 | 393.6 | 551.9 | 146.1 |
| 17.2 to 18.4 | 12.3 | 75.0 | 191.0 | 330.1 | 433.1 | 118.9 |
| 18.4 to 19.6 | 9.3 | 55.6 | 140.7 | 243.7 | 333.5 | 90.2 |
| 19.6 to 20.8 | 4.8 | 30.1 | 70.1 | 126.4 | 158.9 | 44.0 |
| 20.8 to 22.1 | 6.6 | 42.5 | 100.8 | 170.1 | 252.5 | 68.3 |
| 22.1 to 23.3 | 2.7 | 13.3 | 36.5 | 65.5 | 90.6 | 24.8 |
| 35.6 to 36.8 | 1.9 | 12.6 | 32.5 | 56.0 | 80.8 | 14.3 |
| 36.8 to 38.0 | 2.6 | 18.6 | 42.7 | 78.4 | 113.2 | 20.7 |
| 38.0 to 39.2 | 3.2 | 22.4 | 53.4 | 91.8 | 135.9 | 22.4 |
| 39.2 to 40.5 | 2.6 | 18.1 | 44.6 | 71.4 | 102.8 | 14.1 |
| 40.5 to 41.7 | 1.7 | 11.3 | 26.8 | 46.0 | 62.2 | 9.2 |
| 41.7 to 42.9 | 2.4 | 9.7 | 31.1 | 53.2 | 72.4 | 12.0 |
| 42.9 to 44.1 | 3.9 | 15.9 | 51.1 | 86.5 | 116.3 | 17.6 |
| 44.1 to 45.4 | 3.3 | 13.4 | 44.2 | 69.2 | 94.7 | 15.1 |
| 45.4 to 46.6 | 2.0 | 7.9 | 22.6 | 36.2 | 48.9 | 7.4 |
| 46.6 to 47.8 | 1.1 | 3.9 | 14.3 | 23.3 | 30.4 | 4.5 |

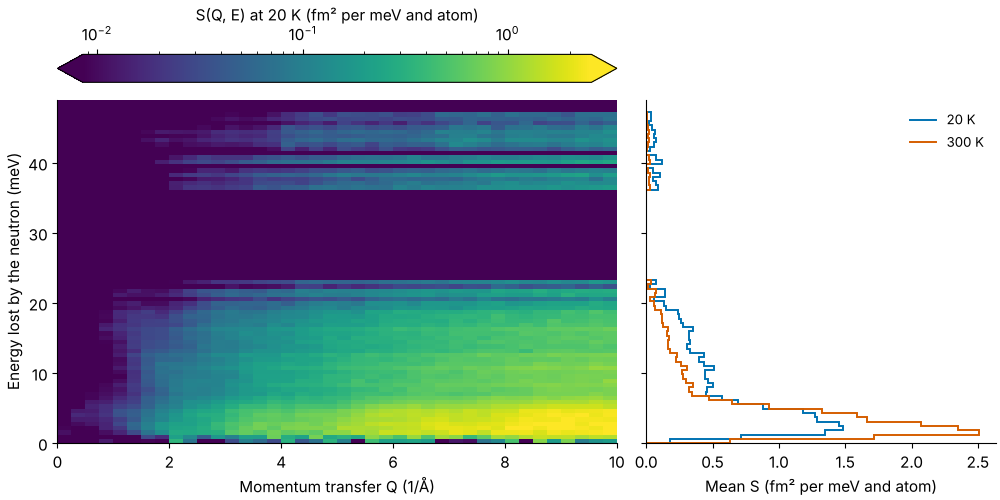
The coherent one-phonon scattering by a powder of S5 at 20 K (left, on a logarithmic scale), and its mean over Q from 2 to 10 1/Å at two temperatures (right). The speckle comes from sampling 100 vectors in each shell of Q.

These are the peaks of the mean spectrum at 20 K. A peak is a bin, 0.61 meV wide, that stands over three combined standard errors above the dip between it and any higher one. The search starts after the first bin that lies wholly above 0.1 THz, and at most the ten highest are listed.

| Energy (meV) | THz | S (fm² per meV and atom) | Standard error of S over ten batches of directions |
| --- | --- | --- | --- |
| 2.1 | 0.52 | 1.4828 | ±0.0218 |
| 8.3 | 2.00 | 0.5065 | ±0.0070 |
| 10.7 | 2.59 | 0.5137 | ±0.0055 |
| 12.6 | 3.04 | 0.4381 | ±0.0062 |
| 16.2 | 3.93 | 0.3535 | ±0.0034 |
| 21.8 | 5.26 | 0.1435 | ±0.0028 |
| 36.5 | 8.82 | 0.0909 | ±0.0033 |
| 38.3 | 9.27 | 0.1021 | ±0.0027 |
| 40.2 | 9.71 | 0.1184 | ±0.0023 |
| 43.2 | 10.45 | 0.0771 | ±0.0022 |

### Limits

As a test, six supercells were drawn from the harmonic phonons' own distribution of displacements, with zero-point motion. This is the rms force that the harmonic constants miss in them, as a share of the whole, at the first of 100, 300 and 600 K where it passes 40%. A large share need not shift an element's mean frequency much.

| T (K) | All atoms of S5 | Cl | K | Cs | Au | Hg |
| --- | --- | --- | --- | --- | --- | --- |
| 300 | 48% | 48% | 52% | 51% | 38% | 47% |

The bars cover the sampling alone. Incoherent scattering, absorption, scattering by several phonons and the modes' widths are left out, as is which Q and E an instrument can reach. In S5 48% of the rms force at 300 K isn't harmonic, so its values at that temperature and above are rough. No separate long-range electric term is added to the phonons, so the splitting of longitudinal from transverse optical modes is missing at Γ and rough near it. Neutrons are strongly absorbed by natural Hg, and that absorption is left out.

## Powder patterns and thermal motion of polymorph S5

DFT here is VASP in r²SCAN+rVV10.

The phonons here are calculated in the learned interatomic potential that was used for the structure search.

A powder pattern is how a laboratory would recognise the phase. The lines' places follow from the cell by Bragg's law, λ = 2d sin θ, and their strengths from the structure factor F = Σ f·exp(−2π² g·U·g)·exp(2πi g·r), summed over the atoms. Here g is the reciprocal vector of length 1/d, r an atom's place, U its tensor of mean square displacements, and f its scattering strength. For X-rays f starts at the atomic number and falls with sin θ/λ, and for neutrons it's a fixed length, which doesn't grow with the atomic number. Both come from standard tables for neutral, natural atoms. The wavelength is set to λ = 1.5406 Å (copper Kα₁) throughout.

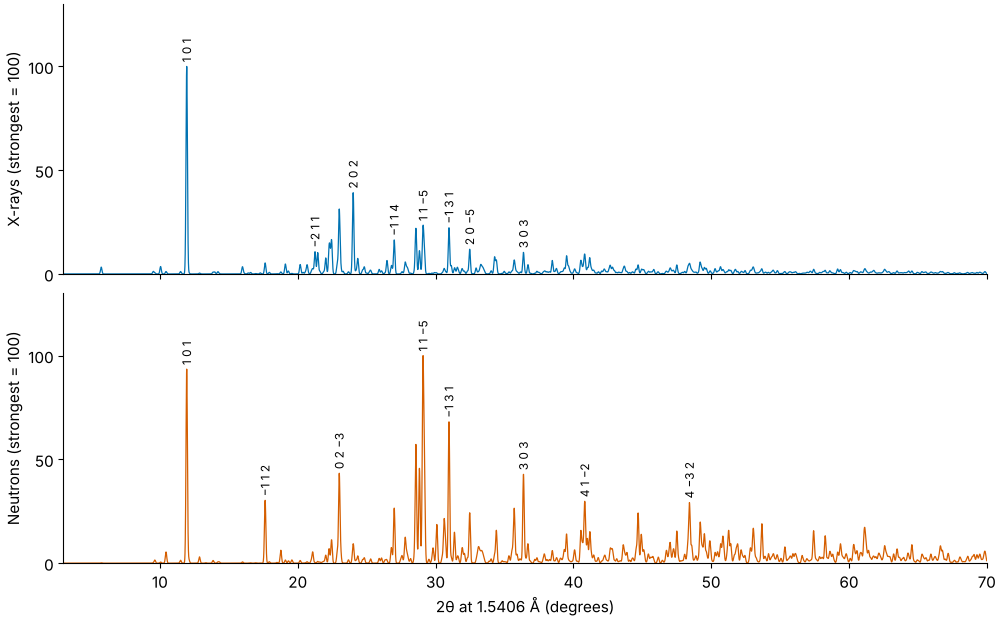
The calculated powder pattern of S5, for X-rays (top) and neutrons (bottom). Lines are given a full width of 0.12°, and some strong peaks are labelled, in the conventional cell of S5, by the reflection that adds the most at their top.

### Polymorph S5

DFT's static cell, in P1, has a = 9.245, b = 9.381 and c = 15.536 Å, with α = 101.2°, β = 97.1° and γ = 94.1°. The thermal strain comes from the learned potential's phonons in twelve strained cells. To first order it is the elastic compliance times Σ E·γ/V, where E is a mode's energy with its zero-point part, γ its Grüneisen tensor and V the volume. At 300 K that gives 0.66%, 1.40% and 2.11% along a, b and c. The cell then has a = 9.305, b = 9.513 and c = 15.863 Å, with α = 101.3°, β = 97.7° and γ = 94.0°, which is 4.1% larger in volume. The fractional coordinates are left as DFT's.

#### Thermal motion

An atom of mass m has U = Σ E·e·e*/(m·ω²), averaged over the mesh's wave vectors and summed over the branches, where E is a mode's energy with its zero-point part and e the atom's part of its eigenvector. These come from the learned potential's harmonic phonons, on a mesh of 8×8×6. A finite mesh misses a little of the longest waves' motion. At 300 K the distinct sites have the following, in Å², with B = 8π²U for the mean.

| Element and Wyckoff letter | x | y | z | Least U | Middle | Greatest | Mean U | B |
| --- | --- | --- | --- | --- | --- | --- | --- | --- |
| Cl a | 0.9083 | 0.7133 | 0.4977 | 0.0236 | 0.0281 | 0.0309 | 0.0275 | 2.17 |
| Cl a | 0.3746 | 0.0312 | 0.0583 | 0.0257 | 0.0287 | 0.0349 | 0.0297 | 2.35 |
| Cl a | 0.2692 | 0.2975 | 0.2937 | 0.0332 | 0.0565 | 0.1454 | 0.0783 | 6.19 |
| Cl a | 0.9144 | 0.6025 | 0.2587 | 0.0286 | 0.0362 | 0.0582 | 0.0410 | 3.24 |
| Cl a | 0.0073 | 0.9435 | 0.1372 | 0.0230 | 0.0486 | 0.0611 | 0.0442 | 3.49 |
| Cl a | 0.8356 | 0.5000 | 0.8682 | 0.0264 | 0.0401 | 0.1132 | 0.0599 | 4.73 |
| Cl a | 0.4796 | 0.0133 | 0.2993 | 0.0252 | 0.0316 | 0.0580 | 0.0383 | 3.02 |
| Cl a | 0.8104 | 0.0824 | 0.7599 | 0.0338 | 0.0554 | 0.0680 | 0.0524 | 4.14 |
| Cl a | 0.2673 | 0.7777 | 0.4081 | 0.0211 | 0.0476 | 0.1564 | 0.0750 | 5.93 |
| Cl a | 0.4340 | 0.2531 | 0.6770 | 0.0283 | 0.0305 | 0.0990 | 0.0526 | 4.15 |
| Cl a | 0.8498 | 0.0067 | 0.3566 | 0.0252 | 0.0561 | 0.0920 | 0.0578 | 4.56 |
| Cl a | 0.8077 | 0.3505 | 0.6074 | 0.0224 | 0.0326 | 0.0386 | 0.0312 | 2.46 |
| Cl a | 0.5385 | 0.5913 | 0.5532 | 0.0235 | 0.0331 | 0.0525 | 0.0364 | 2.87 |
| Cl a | 0.5845 | 0.9652 | 0.5305 | 0.0274 | 0.0418 | 0.0521 | 0.0405 | 3.19 |
| Cl a | 0.0923 | 0.3002 | 0.0234 | 0.0304 | 0.0315 | 0.1260 | 0.0626 | 4.95 |
| Cl a | 0.0900 | 0.0835 | 0.5790 | 0.0282 | 0.0336 | 0.0705 | 0.0441 | 3.48 |
| Cl a | 0.5808 | 0.3989 | 0.1565 | 0.0252 | 0.0312 | 0.0741 | 0.0435 | 3.44 |
| Cl a | 0.9869 | 0.7311 | 0.7400 | 0.0270 | 0.0473 | 0.0550 | 0.0431 | 3.40 |
| Cl a | 0.2852 | 0.6611 | 0.1618 | 0.0271 | 0.0277 | 0.0484 | 0.0344 | 2.72 |
| Cl a | 0.5095 | 0.7034 | 0.8060 | 0.0391 | 0.0537 | 0.0627 | 0.0518 | 4.09 |
| Cl a | 0.4506 | 0.4015 | 0.9245 | 0.0285 | 0.0303 | 0.0377 | 0.0322 | 2.54 |
| Cl a | 0.1793 | 0.6805 | 0.9328 | 0.0214 | 0.0325 | 0.0554 | 0.0365 | 2.88 |
| Cl a | 0.2670 | 0.0420 | 0.8231 | 0.0294 | 0.0433 | 0.0458 | 0.0395 | 3.12 |
| Cl a | 0.7226 | 0.3416 | 0.3647 | 0.0246 | 0.0327 | 0.0448 | 0.0341 | 2.69 |
| Cl a | 0.7404 | 0.1387 | 0.9858 | 0.0254 | 0.0381 | 0.0773 | 0.0470 | 3.71 |
| Cl a | 0.1868 | 0.4339 | 0.5326 | 0.0248 | 0.0473 | 0.0626 | 0.0449 | 3.54 |
| Cl a | 0.6633 | 0.7655 | 0.0804 | 0.0206 | 0.0337 | 0.1577 | 0.0707 | 5.58 |
| K a | 0.7059 | 0.1030 | 0.1787 | 0.0307 | 0.0356 | 0.0528 | 0.0397 | 3.13 |
| K a | 0.9504 | 0.5926 | 0.0663 | 0.0309 | 0.0340 | 0.0658 | 0.0436 | 3.44 |
| K a | 0.0210 | 0.9681 | 0.9315 | 0.0359 | 0.0466 | 0.0482 | 0.0436 | 3.44 |
| K a | 0.4739 | 0.2557 | 0.4769 | 0.0344 | 0.0386 | 0.0497 | 0.0409 | 3.23 |
| Cs a | 0.1278 | 0.3718 | 0.7659 | 0.0285 | 0.0296 | 0.0860 | 0.0480 | 3.79 |
| Cs a | 0.5834 | 0.6760 | 0.3363 | 0.0230 | 0.0323 | 0.0511 | 0.0354 | 2.80 |
| Cs a | 0.2803 | 0.8038 | 0.6306 | 0.0281 | 0.0354 | 0.0612 | 0.0416 | 3.28 |
| Au a | 0.6580 | 0.8912 | 0.7804 | 0.0299 | 0.0320 | 0.0539 | 0.0386 | 3.05 |
| Au a | 0.0891 | 0.4478 | 0.2813 | 0.0335 | 0.0357 | 0.0614 | 0.0435 | 3.44 |
| Hg a | 0.6277 | 0.3805 | 0.7778 | 0.0248 | 0.0402 | 0.0760 | 0.0470 | 3.71 |
| Hg a | 0.2547 | 0.9648 | 0.2037 | 0.0278 | 0.0326 | 0.0472 | 0.0358 | 2.83 |
| Hg a | 0.4203 | 0.7064 | 0.0101 | 0.0210 | 0.0392 | 0.0620 | 0.0407 | 3.21 |
| Hg a | 0.3363 | 0.3541 | 0.0915 | 0.0307 | 0.0331 | 0.0590 | 0.0410 | 3.23 |
| Hg a | 0.8341 | 0.0421 | 0.5672 | 0.0295 | 0.0354 | 0.0477 | 0.0375 | 2.96 |
| Hg a | 0.0427 | 0.8666 | 0.3809 | 0.0333 | 0.0356 | 0.0522 | 0.0404 | 3.19 |
| Hg a | 0.9551 | 0.4064 | 0.4485 | 0.0270 | 0.0346 | 0.0490 | 0.0369 | 2.91 |
| Hg a | 0.4994 | 0.1015 | 0.9103 | 0.0306 | 0.0327 | 0.0418 | 0.0351 | 2.77 |
| Hg a | 0.7693 | 0.6547 | 0.6407 | 0.0290 | 0.0310 | 0.0340 | 0.0313 | 2.47 |

| T (K) | Mean U of Cl | Mean U of K | Mean U of Cs | Mean U of Au | Mean U of Hg |
| --- | --- | --- | --- | --- | --- |
| 0 | 0.0051 | 0.0053 | 0.0030 | 0.0024 | 0.0023 |
| 100 | 0.0163 | 0.0149 | 0.0142 | 0.0139 | 0.0130 |
| 200 | 0.0311 | 0.0282 | 0.0279 | 0.0274 | 0.0257 |
| 300 | 0.0463 | 0.0419 | 0.0417 | 0.0411 | 0.0384 |
| 400 | 0.0615 | 0.0557 | 0.0555 | 0.0547 | 0.0512 |
| 600 | 0.0920 | 0.0834 | 0.0832 | 0.0820 | 0.0767 |
| 900 | 0.1378 | 0.1249 | 0.1248 | 0.1230 | 0.1151 |

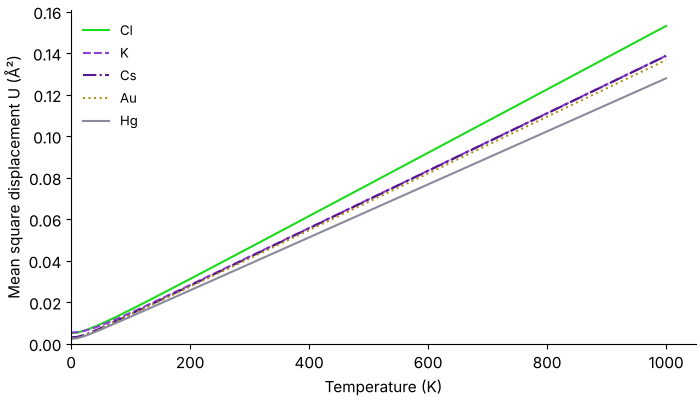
The harmonic mean square displacement along one direction in S5, averaged over directions and over each element's atoms. What remains at 0 K is zero-point motion.

#### The strongest X-ray line, worked through

For 1 0 1, d = 7.4029 Å, so 2θ = 11.95° and sin θ/λ = 0.0675 per Å. Each element's sum is over its atoms in the calculated cell of 45, and holds their phases and thermal factors.

| Element | f (electrons) | Sum, real part | Imaginary part |
| --- | --- | --- | --- |
| Cl | 16.13 | −1.179 | 0.784 |
| K | 17.70 | 3.594 | −1.138 |
| Cs | 52.58 | 2.480 | −1.615 |
| Au | 77.14 | −1.587 | 1.086 |
| Hg | 78.07 | −7.728 | 4.319 |

Adding f times each sum gives |F| = 641.4 electrons. The line's strength is |F|² times the number of equivalent reflections, 2, times the Lorentz and polarisation factor (1 + cos²2θ)/(sin²θ·cos θ) = 181.7. Neutrons have the same form without the factor 1 + cos²2θ.

#### Lines

From 2θ = 3.1° to 70°, 405 distinct reflections reach 1% of the strongest for X-rays or for neutrons. These are the 150 strongest. Reflections that overlap are listed apart.

| h k l | d (Å) | 2θ (°) | Equivalents | X-ray F (electrons) | X-ray strength (strongest = 100) | Neutron F (fm) | Neutron strength (strongest = 100) |
| --- | --- | --- | --- | --- | --- | --- | --- |
| 0 0 1 | 15.3779 | 5.74 | 2 | 55.8 | 3.3 | 2.3 | 0.2 |
| 0 1 −1 | 8.7943 | 10.05 | 2 | 101.8 | 3.6 | 7.2 | 0.6 |
| 1 0 −1 | 8.4634 | 10.44 | 2 | 60.8 | 1.2 | 23.3 | 5.8 |
| 1 0 1 | 7.4029 | 11.95 | 2 | 641.4 | 100.0 | 111.0 | 100.0 |
| 1 −1 0 | 6.8721 | 12.87 | 2 | 44.4 | 0.4 | 21.5 | 3.2 |
| 1 1 −2 | 5.5380 | 15.99 | 2 | 160.7 | 3.5 | 12.1 | 0.7 |
| −1 1 2 | 5.0250 | 17.64 | 2 | 219.8 | 5.3 | 92.8 | 32.4 |
| 0 2 −1 | 4.7228 | 18.77 | 2 | 100.5 | 1.0 | 44.7 | 6.7 |
| 0 2 0 | 4.6421 | 19.10 | 2 | 226.7 | 4.8 | 22.3 | 1.6 |
| 0 2 −2 | 4.3972 | 20.18 | 2 | 233.6 | 4.5 | 21.9 | 1.4 |
| 1 −2 1 | 4.2934 | 20.67 | 2 | 213.6 | 3.6 | 14.3 | 0.6 |
| 0 2 1 | 4.2095 | 21.09 | 2 | 161.1 | 2.0 | 45.2 | 5.4 |
| −2 1 1 | 4.1760 | 21.26 | 2 | 373.4 | 10.4 | 10.5 | 0.3 |
| 0 1 3 | 4.1395 | 21.45 | 2 | 373.8 | 10.3 | 18.7 | 0.9 |
| −1 2 1 | 4.0303 | 22.04 | 2 | 287.6 | 5.7 | 30.7 | 2.3 |
| 1 2 0 | 3.9878 | 22.28 | 2 | 403.8 | 11.1 | 55.8 | 7.4 |
| 1 −2 2 | 3.9753 | 22.35 | 2 | 334.8 | 7.6 | 3.6 | 0.0 |
| 1 2 −2 | 3.9556 | 22.46 | 2 | 480.7 | 15.4 | 68.4 | 11.0 |
| 2 1 −2 | 3.8852 | 22.87 | 2 | 280.7 | 5.1 | 49.0 | 5.4 |
| 0 2 −3 | 3.8615 | 23.01 | 2 | 696.2 | 30.7 | 142.5 | 45.5 |
| 0 0 4 | 3.8445 | 23.12 | 2 | 150.9 | 1.4 | 48.7 | 5.3 |
| 2 0 2 | 3.7014 | 24.02 | 2 | 792.0 | 36.3 | 57.6 | 6.8 |
| 1 1 −4 | 3.6945 | 24.07 | 2 | 205.1 | 2.4 | 38.2 | 3.0 |
| 0 2 2 | 3.6535 | 24.34 | 2 | 236.4 | 3.1 | 27.4 | 1.5 |
| 1 2 1 | 3.6501 | 24.37 | 2 | 269.4 | 4.1 | 32.8 | 2.2 |
| −1 2 2 | 3.5828 | 24.83 | 2 | 249.5 | 3.4 | 37.6 | 2.7 |
| −2 1 3 | 3.3634 | 26.48 | 2 | 361.7 | 6.2 | 19.7 | 0.7 |
| −2 2 1 | 3.3252 | 26.79 | 2 | 273.0 | 3.4 | 66.0 | 7.3 |
| −1 1 4 | 3.2994 | 27.00 | 2 | 601.3 | 16.4 | 131.2 | 28.4 |
| 1 2 2 | 3.2328 | 27.57 | 2 | 159.7 | 1.1 | 48.3 | 3.7 |
| 2 2 −1 | 3.2066 | 27.80 | 2 | 355.9 | 5.4 | 89.7 | 12.5 |
| 2 0 −4 | 3.1942 | 27.91 | 2 | 251.6 | 2.7 | 54.4 | 4.6 |
| 2 1 −4 | 3.1217 | 28.57 | 2 | 705.4 | 20.0 | 195.7 | 56.7 |
| 2 2 0 | 3.1142 | 28.64 | 2 | 205.5 | 1.7 | 52.0 | 4.0 |
| 0 3 0 | 3.0948 | 28.83 | 2 | 473.6 | 8.8 | 164.3 | 39.3 |
| −2 2 2 | 3.0913 | 28.86 | 2 | 260.1 | 2.7 | 84.1 | 10.3 |
| 0 0 5 | 3.0756 | 29.01 | 2 | 186.9 | 1.4 | 55.1 | 4.4 |
| 1 1 −5 | 3.0674 | 29.09 | 2 | 709.2 | 19.4 | 261.5 | 97.9 |
| 1 −2 4 | 3.0612 | 29.15 | 2 | 334.5 | 4.3 | 45.0 | 2.9 |
| 1 0 −5 | 3.0589 | 29.17 | 2 | 216.1 | 1.8 | 50.8 | 3.7 |
| 1 −3 1 | 3.0563 | 29.20 | 2 | 357.4 | 4.9 | 173.6 | 42.8 |
| 3 −1 0 | 2.9938 | 29.82 | 2 | 42.8 | 0.1 | 74.4 | 7.6 |
| 1 −3 2 | 2.9724 | 30.04 | 2 | 119.2 | 0.5 | 50.2 | 3.4 |
| 1 1 4 | 2.9668 | 30.10 | 2 | 67.5 | 0.2 | 115.9 | 18.0 |
| 0 3 1 | 2.9193 | 30.60 | 2 | 128.4 | 0.6 | 54.7 | 3.9 |
| 3 0 1 | 2.9168 | 30.63 | 2 | 241.0 | 2.0 | 115.3 | 17.3 |
| 2 −2 3 | 2.9084 | 30.72 | 2 | 85.8 | 0.3 | 84.0 | 9.1 |
| −1 3 1 | 2.8847 | 30.97 | 2 | 800.3 | 21.6 | 232.1 | 68.5 |
| 3 1 −1 | 2.8834 | 30.99 | 2 | 134.3 | 0.6 | 59.0 | 4.4 |
| −3 1 2 | 2.8697 | 31.14 | 2 | 342.3 | 3.9 | 48.1 | 2.9 |
| 1 −1 5 | 2.8501 | 31.36 | 2 | 220.2 | 1.6 | 86.5 | 9.3 |
| 2 1 3 | 2.8476 | 31.39 | 2 | 104.7 | 0.4 | 68.9 | 5.9 |
| 1 2 3 | 2.8310 | 31.58 | 2 | 302.3 | 3.0 | 47.9 | 2.8 |
| −2 2 3 | 2.8028 | 31.90 | 2 | 238.4 | 1.8 | 56.7 | 3.9 |
| 2 −1 4 | 2.7983 | 31.96 | 2 | 103.7 | 0.3 | 53.5 | 3.4 |
| 2 0 −5 | 2.7546 | 32.48 | 2 | 453.8 | 6.3 | 133.7 | 20.8 |
| 0 1 5 | 2.7543 | 32.48 | 2 | 425.7 | 5.5 | 65.5 | 5.0 |
| 3 0 2 | 2.7051 | 33.09 | 2 | 150.5 | 0.7 | 71.1 | 5.7 |
| 0 2 4 | 2.6991 | 33.16 | 2 | 127.2 | 0.5 | 56.2 | 3.5 |
| 2 −3 1 | 2.6927 | 33.25 | 2 | 196.8 | 1.1 | 52.0 | 3.0 |
| 0 3 2 | 2.6849 | 33.35 | 2 | 273.7 | 2.2 | 62.1 | 4.3 |
| 3 −2 0 | 2.6776 | 33.44 | 2 | 279.6 | 2.2 | 55.0 | 3.3 |
| 0 1 −6 | 2.6132 | 34.29 | 2 | 470.6 | 6.0 | 53.7 | 3.0 |
| 1 3 −4 | 2.6040 | 34.41 | 2 | 483.0 | 6.3 | 125.9 | 16.6 |
| −3 2 2 | 2.5389 | 35.32 | 2 | 196.0 | 1.0 | 60.8 | 3.7 |
| 2 3 −1 | 2.5241 | 35.54 | 2 | 167.2 | 0.7 | 57.8 | 3.3 |
| 3 −2 2 | 2.5186 | 35.62 | 2 | 187.5 | 0.9 | 69.3 | 4.7 |
| −2 2 4 | 2.5125 | 35.71 | 2 | 489.0 | 5.9 | 164.3 | 26.4 |
| 3 0 3 | 2.4676 | 36.38 | 2 | 637.7 | 9.7 | 216.4 | 44.2 |
| 3 2 0 | 2.4464 | 36.71 | 2 | 427.9 | 4.3 | 95.1 | 8.4 |
| −1 2 5 | 2.3724 | 37.89 | 2 | 145.3 | 0.5 | 65.4 | 3.7 |
| 2 −2 5 | 2.3386 | 38.46 | 2 | 477.8 | 4.8 | 50.2 | 2.1 |
| −4 1 1 | 2.2884 | 39.34 | 2 | 351.8 | 2.5 | 85.6 | 6.0 |
| 4 −1 0 | 2.2798 | 39.50 | 2 | 237.5 | 1.1 | 72.8 | 4.3 |
| 3 −3 1 | 2.2790 | 39.51 | 2 | 616.1 | 7.5 | 114.5 | 10.7 |
| 1 3 3 | 2.2717 | 39.64 | 2 | 426.6 | 3.6 | 42.9 | 1.5 |
| −2 2 5 | 2.2474 | 40.09 | 2 | 215.0 | 0.9 | 68.5 | 3.7 |
| 4 −1 1 | 2.2233 | 40.54 | 2 | 463.1 | 4.0 | 136.3 | 14.4 |
| 1 4 −3 | 2.2166 | 40.67 | 2 | 315.2 | 1.8 | 89.9 | 6.2 |
| 4 1 −2 | 2.2098 | 40.80 | 2 | 551.8 | 5.6 | 152.7 | 17.9 |
| 2 1 5 | 2.2067 | 40.86 | 2 | 501.1 | 4.6 | 154.5 | 18.3 |
| 0 4 −4 | 2.1986 | 41.02 | 2 | 268.5 | 1.3 | 109.9 | 9.2 |
| 2 3 2 | 2.1894 | 41.20 | 2 | 453.1 | 3.7 | 133.4 | 13.4 |
| 3 −2 4 | 2.1840 | 41.31 | 2 | 348.1 | 2.2 | 74.2 | 4.1 |
| 1 −1 7 | 2.1172 | 42.67 | 2 | 414.6 | 2.9 | 86.9 | 5.4 |
| 4 0 2 | 2.1126 | 42.77 | 2 | 82.4 | 0.1 | 71.6 | 3.6 |
| 4 −2 1 | 2.1082 | 42.86 | 2 | 261.2 | 1.1 | 64.0 | 2.9 |
| 4 1 −4 | 2.0735 | 43.61 | 2 | 319.5 | 1.6 | 108.2 | 8.0 |
| −3 3 3 | 2.0609 | 43.90 | 2 | 211.4 | 0.7 | 79.2 | 4.2 |
| −3 2 5 | 2.0326 | 44.54 | 2 | 305.9 | 1.4 | 76.9 | 3.9 |
| 1 4 −5 | 2.0257 | 44.70 | 2 | 528.3 | 4.2 | 195.6 | 25.0 |
| −2 2 6 | 2.0161 | 44.92 | 2 | 296.5 | 1.3 | 143.3 | 13.3 |
| 3 −2 5 | 2.0067 | 45.15 | 2 | 235.1 | 0.8 | 74.2 | 3.5 |
| 2 4 0 | 1.9939 | 45.45 | 2 | 220.6 | 0.7 | 72.5 | 3.3 |
| 1 0 −8 | 1.9412 | 46.76 | 2 | 53.7 | 0.0 | 80.9 | 4.0 |
| 0 4 −6 | 1.9308 | 47.03 | 2 | 422.1 | 2.4 | 125.4 | 9.4 |
| 4 2 1 | 1.9124 | 47.51 | 2 | 572.0 | 4.3 | 166.4 | 16.3 |
| 0 5 −1 | 1.8906 | 48.09 | 2 | 285.6 | 1.0 | 81.7 | 3.9 |
| 2 3 −7 | 1.8830 | 48.29 | 2 | 338.9 | 1.5 | 89.1 | 4.5 |
| 1 −5 2 | 1.8811 | 48.35 | 2 | 346.9 | 1.5 | 74.5 | 3.2 |
| 4 −3 2 | 1.8783 | 48.42 | 2 | 446.5 | 2.5 | 210.2 | 25.2 |
| 2 3 4 | 1.8721 | 48.59 | 2 | 268.9 | 0.9 | 111.7 | 7.1 |
| 4 0 4 | 1.8507 | 49.19 | 2 | 643.3 | 5.0 | 156.2 | 13.5 |
| −3 4 2 | 1.8502 | 49.21 | 2 | 103.8 | 0.1 | 82.3 | 3.8 |
| 5 0 −2 | 1.8494 | 49.23 | 2 | 161.3 | 0.3 | 76.3 | 3.2 |
| 2 2 −8 | 1.8472 | 49.29 | 2 | 363.2 | 1.6 | 95.7 | 5.1 |
| 3 −2 6 | 1.8396 | 49.51 | 2 | 500.7 | 3.0 | 161.2 | 14.3 |
| 5 −1 0 | 1.8350 | 49.64 | 2 | 395.7 | 1.9 | 74.6 | 3.0 |
| 1 0 8 | 1.8268 | 49.88 | 2 | 113.6 | 0.2 | 108.1 | 6.3 |
| 2 4 2 | 1.8251 | 49.93 | 2 | 298.1 | 1.0 | 98.3 | 5.2 |
| 3 4 −3 | 1.8134 | 50.27 | 2 | 409.9 | 1.9 | 82.9 | 3.7 |
| 3 4 −1 | 1.8068 | 50.47 | 2 | 261.3 | 0.8 | 96.7 | 5.0 |
| 5 1 −1 | 1.7943 | 50.85 | 2 | 354.2 | 1.4 | 147.4 | 11.4 |
| 2 −3 7 | 1.7834 | 51.18 | 2 | 138.9 | 0.2 | 91.1 | 4.3 |
| 3 3 3 | 1.7805 | 51.27 | 2 | 345.6 | 1.3 | 166.4 | 14.3 |
| 5 1 −3 | 1.7755 | 51.42 | 2 | 315.2 | 1.1 | 125.1 | 8.1 |
| 2 −5 3 | 1.7624 | 51.83 | 2 | 92.2 | 0.1 | 99.2 | 5.0 |
| 2 −4 6 | 1.7594 | 51.93 | 2 | 305.1 | 1.0 | 126.2 | 8.1 |
| 1 2 7 | 1.7523 | 52.16 | 2 | 219.6 | 0.5 | 99.7 | 5.0 |
| 4 −3 4 | 1.7304 | 52.87 | 2 | 191.6 | 0.4 | 89.5 | 3.9 |
| 2 −1 8 | 1.7246 | 53.06 | 2 | 473.4 | 2.3 | 162.7 | 13.0 |
| 2 −2 8 | 1.7069 | 53.65 | 2 | 202.2 | 0.4 | 86.6 | 3.6 |
| −5 2 3 | 1.7060 | 53.68 | 2 | 399.3 | 1.6 | 176.6 | 15.0 |
| 0 4 5 | 1.6919 | 54.17 | 2 | 53.6 | 0.0 | 79.1 | 3.0 |
| −1 1 9 | 1.6429 | 55.92 | 2 | 117.9 | 0.1 | 81.8 | 3.0 |
| 4 −1 6 | 1.6251 | 56.59 | 2 | 171.7 | 0.3 | 91.8 | 3.7 |
| 4 4 −2 | 1.6033 | 57.43 | 2 | 467.4 | 1.9 | 189.2 | 15.5 |
| 4 −4 4 | 1.5924 | 57.86 | 2 | 285.2 | 0.7 | 83.0 | 2.9 |
| 3 2 −9 | 1.5820 | 58.27 | 2 | 391.9 | 1.3 | 171.2 | 12.4 |
| 0 6 −3 | 1.5743 | 58.59 | 2 | 380.9 | 1.2 | 102.7 | 4.4 |
| 1 3 7 | 1.5688 | 58.81 | 2 | 184.4 | 0.3 | 86.9 | 3.1 |
| 5 −3 3 | 1.5601 | 59.18 | 2 | 448.9 | 1.6 | 90.2 | 3.4 |
| 3 3 5 | 1.5554 | 59.37 | 2 | 348.9 | 1.0 | 105.4 | 4.6 |
| 2 2 −10 | 1.5337 | 60.30 | 2 | 333.3 | 0.8 | 95.3 | 3.6 |
| 5 3 −4 | 1.5325 | 60.35 | 2 | 313.8 | 0.8 | 120.7 | 5.8 |
| −1 2 9 | 1.5266 | 60.61 | 2 | 247.1 | 0.5 | 85.4 | 2.9 |
| 3 5 0 | 1.5225 | 60.79 | 2 | 254.5 | 0.5 | 93.5 | 3.5 |
| −1 6 1 | 1.5159 | 61.08 | 2 | 353.1 | 0.9 | 156.4 | 9.6 |
| 3 −4 7 | 1.5146 | 61.14 | 2 | 328.6 | 0.8 | 137.0 | 7.4 |
| 5 −4 0 | 1.5136 | 61.18 | 2 | 244.2 | 0.4 | 115.4 | 5.2 |
| 2 −6 0 | 1.5118 | 61.26 | 2 | 222.2 | 0.4 | 110.1 | 4.7 |
| 6 −1 1 | 1.5084 | 61.42 | 2 | 79.6 | 0.0 | 88.6 | 3.1 |
| −6 2 2 | 1.4922 | 62.16 | 2 | 192.3 | 0.3 | 101.3 | 3.9 |
| 2 2 8 | 1.4834 | 62.57 | 2 | 361.5 | 0.9 | 106.8 | 4.3 |
| 1 0 10 | 1.4806 | 62.70 | 2 | 217.1 | 0.3 | 87.5 | 2.9 |
| 1 −3 10 | 1.4638 | 63.50 | 2 | 296.0 | 0.6 | 96.3 | 3.4 |
| −2 6 2 | 1.4424 | 64.56 | 2 | 355.5 | 0.8 | 118.2 | 5.1 |
| −3 5 5 | 1.4024 | 66.63 | 2 | 372.3 | 0.9 | 144.9 | 7.3 |
| −4 2 9 | 1.3665 | 68.63 | 2 | 301.0 | 0.5 | 94.9 | 3.0 |
| 6 2 −6 | 1.3586 | 69.08 | 2 | 238.0 | 0.3 | 100.5 | 3.3 |

### Limits

As a test, six supercells were drawn from the harmonic phonons' own distribution of displacements, with zero-point motion. This is the rms force that the harmonic constants miss in them, as a share of the whole, at the first of 100, 300 and 600 K where it passes 40%. A large share need not shift an element's mean frequency much.

| T (K) | All atoms of S5 | Cl | K | Cs | Au | Hg |
| --- | --- | --- | --- | --- | --- | --- |
| 300 | 48% | 48% | 52% | 51% | 38% | 47% |

Texture, absorption, anomalous scattering and diffuse scattering are left out. Neutrons are strongly absorbed by natural Hg, and that absorption is left out. In S5 48% of the rms force at 300 K isn't harmonic, so its values at that temperature and above are rough. No separate long-range electric term is added to the phonons, so the splitting of longitudinal from transverse optical modes is missing at Γ and rough near it.

## Local structure and the atoms' vibrations of polymorph S5

The phonons here are calculated in the learned interatomic potential that was used for the structure search.

Total scattering and X-ray absorption fine structure see distances between atoms, blurred by vibration. Neighbours tend to move together, so the blur is less than their separate motions would give. For two atoms joined by the unit vector d, the mean square relative displacement is σ² = d·U₁·d + d·U₂·d − 2⟨(d·u₁)(d·u₂)⟩, where U is an atom's own mean square displacement and the last term is summed over all the phonons with their phases.

### Polymorph S5

The phonons are the learned potential's, from a supercell of 225 atoms and a mesh of 8×8×6 wave vectors. Distances are those of its static structure, with no thermal expansion.

#### Near contacts

Each row is a set of contacts that symmetry makes equal, in the first shell of its two elements. Two elements are listed if their shortest distance is within 1.25 times the larger of their nearest-neighbour distances. A shell ends at the widest gap in their distances that begins within 1.35 times the shortest. σ² is in Å². The last column is the share of the two atoms' separate motion at 300 K that their moving together removes.

| Pair | Length (Å) | In the primitive cell | σ² at 20 K | σ² at 100 K | σ² at 200 K | σ² at 300 K | σ² at 450 K | σ² at 600 K | Correlation |
| --- | --- | --- | --- | --- | --- | --- | --- | --- | --- |
| K–Cl | 3.039 | 1 | 0.0057 | 0.0076 | 0.0122 | 0.0175 | 0.0256 | 0.0339 | 76% |
| K–Cl | 3.059 | 1 | 0.0057 | 0.0084 | 0.0140 | 0.0201 | 0.0296 | 0.0392 | 70% |
| K–Cl | 3.112 | 1 | 0.0067 | 0.0098 | 0.0165 | 0.0239 | 0.0353 | 0.0468 | 73% |
| K–Cl | 3.118 | 1 | 0.0064 | 0.0091 | 0.0152 | 0.0219 | 0.0323 | 0.0428 | 68% |
| K–Cl | 3.124 | 1 | 0.0065 | 0.0094 | 0.0159 | 0.0230 | 0.0339 | 0.0449 | 67% |
| K–Cl | 3.126 | 1 | 0.0066 | 0.0095 | 0.0161 | 0.0232 | 0.0342 | 0.0453 | 68% |
| K–Cl | 3.147 | 1 | 0.0069 | 0.0104 | 0.0178 | 0.0257 | 0.0380 | 0.0504 | 65% |
| K–Cl | 3.148 | 1 | 0.0073 | 0.0116 | 0.0201 | 0.0293 | 0.0434 | 0.0576 | 72% |
| K–Cl | 3.162 | 1 | 0.0071 | 0.0107 | 0.0185 | 0.0269 | 0.0397 | 0.0527 | 61% |
| K–Cl | 3.176 | 1 | 0.0072 | 0.0111 | 0.0192 | 0.0279 | 0.0412 | 0.0546 | 60% |
| K–Cl | 3.178 | 1 | 0.0080 | 0.0134 | 0.0238 | 0.0348 | 0.0516 | 0.0685 | 56% |
| K–Cl | 3.200 | 1 | 0.0072 | 0.0122 | 0.0215 | 0.0314 | 0.0464 | 0.0616 | 48% |
| K–Cl | 3.203 | 1 | 0.0073 | 0.0117 | 0.0205 | 0.0298 | 0.0441 | 0.0585 | 58% |
| K–Cl | 3.204 | 1 | 0.0077 | 0.0121 | 0.0212 | 0.0309 | 0.0458 | 0.0608 | 61% |
| K–Cl | 3.209 | 1 | 0.0077 | 0.0121 | 0.0212 | 0.0309 | 0.0458 | 0.0608 | 57% |
| K–Cl | 3.217 | 1 | 0.0080 | 0.0133 | 0.0235 | 0.0344 | 0.0510 | 0.0677 | 61% |
| K–Cl | 3.219 | 1 | 0.0077 | 0.0128 | 0.0227 | 0.0332 | 0.0492 | 0.0653 | 52% |
| K–Cl | 3.224 | 1 | 0.0083 | 0.0139 | 0.0248 | 0.0363 | 0.0539 | 0.0716 | 64% |
| K–Cl | 3.244 | 1 | 0.0076 | 0.0135 | 0.0242 | 0.0354 | 0.0525 | 0.0697 | 41% |
| K–Cl | 3.259 | 1 | 0.0079 | 0.0137 | 0.0244 | 0.0358 | 0.0531 | 0.0705 | 44% |
| K–Cl | 3.281 | 1 | 0.0093 | 0.0168 | 0.0304 | 0.0448 | 0.0665 | 0.0884 | 58% |
| K–Cl | 3.288 | 1 | 0.0083 | 0.0158 | 0.0287 | 0.0422 | 0.0626 | 0.0832 | 39% |
| K–Cl | 3.301 | 1 | 0.0101 | 0.0196 | 0.0361 | 0.0532 | 0.0792 | 0.1053 | 31% |
| K–Cl | 3.304 | 1 | 0.0095 | 0.0200 | 0.0370 | 0.0546 | 0.0814 | 0.1082 | 39% |
| K–Cl | 3.330 | 1 | 0.0092 | 0.0184 | 0.0339 | 0.0499 | 0.0743 | 0.0988 | 38% |
| K–Cl | 3.341 | 1 | 0.0086 | 0.0170 | 0.0311 | 0.0458 | 0.0680 | 0.0905 | 32% |
| K–Cl | 3.354 | 1 | 0.0110 | 0.0240 | 0.0449 | 0.0665 | 0.0991 | 0.1318 | 36% |
| K–Cl | 3.375 | 1 | 0.0109 | 0.0226 | 0.0420 | 0.0621 | 0.0925 | 0.1231 | 20% |
| K–Cl | 3.390 | 1 | 0.0096 | 0.0200 | 0.0371 | 0.0547 | 0.0815 | 0.1084 | 30% |
| K–Cl | 3.413 | 1 | 0.0112 | 0.0240 | 0.0449 | 0.0665 | 0.0991 | 0.1319 | 26% |
| K–Cl | 3.452 | 1 | 0.0121 | 0.0267 | 0.0503 | 0.0745 | 0.1111 | 0.1479 | 9% |
| Cs–Cl | 3.400 | 1 | 0.0054 | 0.0087 | 0.0155 | 0.0226 | 0.0335 | 0.0445 | 76% |
| Cs–Cl | 3.401 | 1 | 0.0045 | 0.0089 | 0.0161 | 0.0235 | 0.0349 | 0.0464 | 57% |
| Cs–Cl | 3.401 | 1 | 0.0051 | 0.0085 | 0.0149 | 0.0218 | 0.0324 | 0.0430 | 68% |
| Cs–Cl | 3.403 | 1 | 0.0049 | 0.0082 | 0.0144 | 0.0209 | 0.0310 | 0.0412 | 63% |
| Cs–Cl | 3.419 | 1 | 0.0053 | 0.0088 | 0.0156 | 0.0228 | 0.0339 | 0.0450 | 62% |
| Cs–Cl | 3.426 | 1 | 0.0053 | 0.0091 | 0.0162 | 0.0236 | 0.0351 | 0.0466 | 68% |
| Cs–Cl | 3.444 | 1 | 0.0053 | 0.0090 | 0.0160 | 0.0235 | 0.0348 | 0.0462 | 60% |
| Cs–Cl | 3.448 | 1 | 0.0057 | 0.0102 | 0.0184 | 0.0270 | 0.0401 | 0.0533 | 67% |
| Cs–Cl | 3.449 | 1 | 0.0056 | 0.0099 | 0.0177 | 0.0260 | 0.0386 | 0.0512 | 66% |
| Cs–Cl | 3.464 | 1 | 0.0059 | 0.0110 | 0.0200 | 0.0294 | 0.0437 | 0.0580 | 70% |
| Cs–Cl | 3.495 | 1 | 0.0060 | 0.0109 | 0.0198 | 0.0291 | 0.0433 | 0.0575 | 54% |
| Cs–Cl | 3.502 | 1 | 0.0062 | 0.0119 | 0.0218 | 0.0321 | 0.0477 | 0.0634 | 66% |
| Cs–Cl | 3.504 | 1 | 0.0062 | 0.0116 | 0.0211 | 0.0310 | 0.0461 | 0.0613 | 60% |
| Cs–Cl | 3.505 | 1 | 0.0059 | 0.0112 | 0.0205 | 0.0301 | 0.0447 | 0.0595 | 53% |
| Cs–Cl | 3.514 | 1 | 0.0054 | 0.0117 | 0.0216 | 0.0318 | 0.0473 | 0.0628 | 47% |
| Cs–Cl | 3.554 | 1 | 0.0068 | 0.0133 | 0.0245 | 0.0362 | 0.0539 | 0.0717 | 44% |
| Cs–Cl | 3.561 | 1 | 0.0066 | 0.0130 | 0.0239 | 0.0352 | 0.0524 | 0.0696 | 43% |
| Cs–Cl | 3.562 | 1 | 0.0063 | 0.0125 | 0.0230 | 0.0339 | 0.0504 | 0.0670 | 41% |
| Cs–Cl | 3.566 | 1 | 0.0063 | 0.0125 | 0.0230 | 0.0339 | 0.0505 | 0.0672 | 46% |
| Cs–Cl | 3.605 | 1 | 0.0069 | 0.0138 | 0.0255 | 0.0377 | 0.0561 | 0.0746 | 37% |
| Cs–Cl | 3.615 | 1 | 0.0075 | 0.0161 | 0.0301 | 0.0445 | 0.0663 | 0.0883 | 53% |
| Cs–Cl | 3.627 | 1 | 0.0076 | 0.0171 | 0.0321 | 0.0475 | 0.0708 | 0.0943 | 51% |
| Cs–Cl | 3.659 | 1 | 0.0078 | 0.0175 | 0.0330 | 0.0489 | 0.0730 | 0.0971 | 25% |
| Cs–Cl | 3.689 | 1 | 0.0106 | 0.0286 | 0.0551 | 0.0821 | 0.1228 | 0.1635 | 40% |
| Cs–Cl | 3.692 | 1 | 0.0077 | 0.0172 | 0.0323 | 0.0478 | 0.0714 | 0.0950 | 30% |
| Cs–Cl | 3.754 | 1 | 0.0097 | 0.0256 | 0.0491 | 0.0730 | 0.1091 | 0.1453 | 28% |
| Cs–Cl | 3.808 | 1 | 0.0101 | 0.0353 | 0.0689 | 0.1028 | 0.1537 | 0.2048 | 15% |
| Cs–Cl | 3.833 | 1 | 0.0089 | 0.0265 | 0.0511 | 0.0761 | 0.1138 | 0.1515 | 21% |
| Cs–Cl | 3.917 | 1 | 0.0129 | 0.0401 | 0.0781 | 0.1165 | 0.1744 | 0.2323 | 10% |
| Cs–Cl | 4.188 | 1 | 0.0201 | 0.0729 | 0.1437 | 0.2150 | 0.3221 | 0.4293 | −12% |
| Cs–Cl | 4.192 | 1 | 0.0196 | 0.0715 | 0.1408 | 0.2106 | 0.3155 | 0.4205 | −14% |
| Cs–Cl | 4.425 | 1 | 0.0199 | 0.0711 | 0.1400 | 0.2094 | 0.3137 | 0.4181 | −5% |
| Cs–Cl | 4.463 | 1 | 0.0134 | 0.0451 | 0.0883 | 0.1319 | 0.1974 | 0.2631 | 1% |
| Cs–Cl | 4.531 | 1 | 0.0119 | 0.0441 | 0.0865 | 0.1292 | 0.1934 | 0.2577 | −10% |
| Au–Cl | 2.262 | 1 | 0.0016 | 0.0017 | 0.0020 | 0.0025 | 0.0033 | 0.0043 | 97% |
| Au–Cl | 2.271 | 1 | 0.0017 | 0.0017 | 0.0020 | 0.0025 | 0.0034 | 0.0044 | 98% |
| Au–Cl | 2.278 | 1 | 0.0017 | 0.0017 | 0.0021 | 0.0026 | 0.0036 | 0.0046 | 96% |
| Au–Cl | 2.284 | 1 | 0.0017 | 0.0018 | 0.0021 | 0.0027 | 0.0036 | 0.0047 | 98% |
| Hg–Cl | 2.292 | 1 | 0.0016 | 0.0017 | 0.0020 | 0.0026 | 0.0035 | 0.0045 | 95% |
| Hg–Cl | 2.296 | 1 | 0.0016 | 0.0017 | 0.0021 | 0.0026 | 0.0036 | 0.0046 | 96% |
| Hg–Cl | 2.300 | 1 | 0.0016 | 0.0017 | 0.0021 | 0.0027 | 0.0037 | 0.0047 | 96% |
| Hg–Cl | 2.306 | 1 | 0.0017 | 0.0017 | 0.0021 | 0.0027 | 0.0037 | 0.0047 | 96% |
| Hg–Cl | 2.309 | 1 | 0.0017 | 0.0018 | 0.0022 | 0.0028 | 0.0038 | 0.0049 | 95% |
| Hg–Cl | 2.310 | 1 | 0.0017 | 0.0018 | 0.0022 | 0.0028 | 0.0038 | 0.0049 | 96% |
| Hg–Cl | 2.311 | 1 | 0.0017 | 0.0018 | 0.0022 | 0.0029 | 0.0040 | 0.0051 | 96% |
| Hg–Cl | 2.315 | 1 | 0.0017 | 0.0018 | 0.0022 | 0.0028 | 0.0039 | 0.0050 | 95% |
| Hg–Cl | 2.320 | 1 | 0.0017 | 0.0018 | 0.0022 | 0.0029 | 0.0039 | 0.0051 | 95% |
| Hg–Cl | 2.322 | 1 | 0.0017 | 0.0019 | 0.0023 | 0.0030 | 0.0041 | 0.0054 | 96% |
| Hg–Cl | 2.324 | 1 | 0.0018 | 0.0019 | 0.0023 | 0.0030 | 0.0041 | 0.0053 | 93% |
| Hg–Cl | 2.329 | 1 | 0.0018 | 0.0019 | 0.0024 | 0.0030 | 0.0042 | 0.0054 | 95% |
| Hg–Cl | 2.330 | 1 | 0.0018 | 0.0019 | 0.0024 | 0.0031 | 0.0043 | 0.0056 | 95% |
| Hg–Cl | 2.331 | 1 | 0.0018 | 0.0019 | 0.0024 | 0.0031 | 0.0043 | 0.0055 | 95% |
| Hg–Cl | 2.337 | 1 | 0.0018 | 0.0020 | 0.0026 | 0.0033 | 0.0047 | 0.0060 | 94% |
| Hg–Cl | 2.338 | 1 | 0.0018 | 0.0020 | 0.0026 | 0.0033 | 0.0046 | 0.0060 | 95% |
| Hg–Cl | 2.340 | 1 | 0.0018 | 0.0020 | 0.0025 | 0.0033 | 0.0046 | 0.0060 | 92% |
| Hg–Cl | 2.346 | 1 | 0.0019 | 0.0021 | 0.0027 | 0.0036 | 0.0050 | 0.0065 | 94% |
| K–Au | 3.772 | 1 | 0.0080 | 0.0196 | 0.0374 | 0.0556 | 0.0831 | 0.1107 | 35% |
| K–Au | 3.909 | 1 | 0.0064 | 0.0151 | 0.0284 | 0.0421 | 0.0628 | 0.0836 | 41% |
| K–Au | 4.629 | 1 | 0.0114 | 0.0363 | 0.0707 | 0.1055 | 0.1580 | 0.2105 | 5% |
| K–Au | 5.025 | 1 | 0.0077 | 0.0194 | 0.0371 | 0.0552 | 0.0824 | 0.1097 | 32% |
| Cs–Au | 3.936 | 1 | 0.0049 | 0.0152 | 0.0296 | 0.0442 | 0.0661 | 0.0881 | 40% |

Where a shell is narrow, a measurement sees its thermal σ² and the static variance of its lengths added together. By kind, and split at any gap of over 0.2 Å, these are:

| Pair | Contacts in the primitive cell | Mean length (Å) | Static variance (Å²) | Thermal σ² at 20 K (Å²) | At 300 K | Range of lengths (Å) | Range of σ² at 300 K |
| --- | --- | --- | --- | --- | --- | --- | --- |
| K–Cl | 31 | 3.232 | 0.0105 | 0.0082 | 0.0383 | 3.039 to 3.452 | 0.0175 to 0.0745 |
| Cs–Cl from 3.40 Å | 29 | 3.559 | 0.0192 | 0.0068 | 0.0418 | 3.400 to 3.917 | 0.0209 to 0.1165 |
| Cs–Cl from 4.19 Å | 2 | 4.190 | 0.0000 | 0.0199 | 0.2128 | 4.188 to 4.192 | 0.2106 to 0.2150 |
| Cs–Cl from 4.42 Å | 3 | 4.473 | 0.0019 | 0.0151 | 0.1568 | 4.425 to 4.531 | 0.1292 to 0.2094 |
| Au–Cl | 4 | 2.274 | 0.0001 | 0.0017 | 0.0026 | 2.262 to 2.284 | 0.0025 to 0.0027 |
| Hg–Cl | 18 | 2.320 | 0.0002 | 0.0017 | 0.0030 | 2.292 to 2.346 | 0.0026 to 0.0036 |
| K–Au from 3.77 Å | 2 | 3.840 | 0.0047 | 0.0072 | 0.0489 | 3.772 to 3.909 | 0.0421 to 0.0556 |
| K–Au from 4.63 Å | 1 | 4.629 | 0.0000 | 0.0114 | 0.1055 | 4.629 to 4.629 | 0.1055 to 0.1055 |
| K–Au from 5.03 Å | 1 | 5.025 | 0.0000 | 0.0077 | 0.0552 | 5.025 to 5.025 | 0.0552 to 0.0552 |
| Cs–Au | 1 | 3.936 | 0.0000 | 0.0049 | 0.0442 | 3.936 to 3.936 | 0.0442 to 0.0442 |

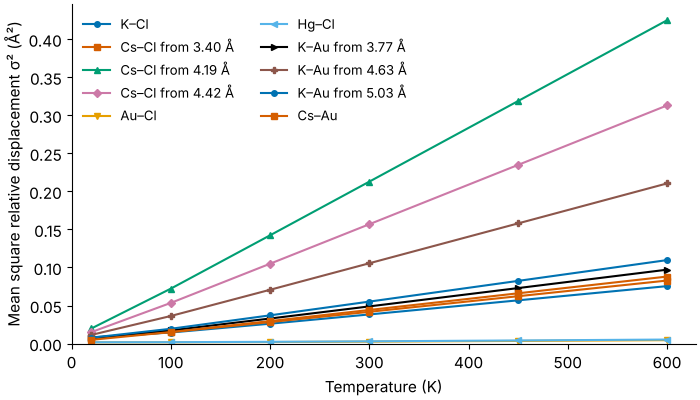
The mean σ² of each kind of near contact in S5. A stiff bond has a small value that rises slowly.

#### Pair distribution

Every pair within 13.5 Å adds a Gaussian of variance σ² at its distance. With ρᵢⱼ(r) the pairs of two elements per Å and per atom, each counted from both of its atoms, ρ the atoms per Å³ and w an element's weight, G(r) = Σ wᵢ·wⱼ·ρᵢⱼ(r)/(⟨w⟩²·r) − 4πr·ρ. Here ρ = 1/29.051. For X-rays w is taken as the atomic number, and for neutrons it is the natural element's scattering length in pymatgen's table. At 300 K, in 1/Å²:

| r (Å) | X-rays | neutrons |
| --- | --- | --- |
| 1.20 | −0.52 | −0.52 |
| 1.30 | −0.56 | −0.56 |
| 1.40 | −0.61 | −0.61 |
| 1.50 | −0.65 | −0.65 |
| 1.60 | −0.69 | −0.69 |
| 1.70 | −0.74 | −0.74 |
| 1.80 | −0.78 | −0.78 |
| 1.90 | −0.82 | −0.82 |
| 2.00 | −0.87 | −0.87 |
| 2.10 | −0.90 | −0.91 |
| 2.20 | −0.41 | −0.39 |
| 2.30 | 2.17 | 2.73 |
| 2.40 | −0.05 | 0.20 |
| 2.50 | −0.96 | −0.93 |
| 2.60 | −0.86 | −0.80 |
| 2.70 | −0.65 | −0.54 |
| 2.80 | −0.44 | −0.30 |
| 2.90 | −0.32 | −0.20 |
| 3.00 | −0.26 | −0.20 |
| 3.10 | −0.21 | −0.19 |
| 3.20 | −0.15 | −0.10 |
| 3.30 | −0.08 | 0.07 |
| 3.40 | −0.02 | 0.32 |
| 3.50 | 0.03 | 0.59 |
| 3.60 | 0.12 | 0.87 |
| 3.70 | 0.30 | 1.10 |
| 3.80 | 0.53 | 1.16 |
| 3.90 | 0.65 | 0.99 |
| 4.00 | 0.59 | 0.65 |
| 4.10 | 0.42 | 0.28 |
| 4.20 | 0.27 | 0.00 |
| 4.30 | 0.22 | −0.18 |
| 4.40 | 0.27 | −0.23 |
| 4.50 | 0.44 | −0.01 |
| 4.60 | 0.64 | 0.24 |
| 4.70 | 0.68 | −0.04 |
| 4.80 | 0.57 | −0.34 |
| 4.90 | 0.33 | −0.51 |
| 5.00 | −0.01 | −0.67 |
| 5.10 | −0.34 | −0.81 |
| 5.20 | −0.57 | −0.87 |
| 5.30 | −0.63 | −0.83 |
| 5.40 | −0.53 | −0.69 |
| 5.50 | −0.36 | −0.50 |
| 5.60 | −0.24 | −0.30 |
| 5.70 | −0.24 | −0.15 |
| 5.80 | −0.31 | −0.02 |
| 5.90 | −0.39 | 0.10 |
| 6.00 | −0.40 | 0.21 |
| 6.10 | −0.37 | 0.30 |
| 6.20 | −0.33 | 0.35 |
| 6.30 | −0.31 | 0.35 |
| 6.40 | −0.31 | 0.33 |
| 6.50 | −0.31 | 0.30 |
| 6.60 | −0.30 | 0.26 |
| 6.70 | −0.29 | 0.22 |
| 6.80 | −0.28 | 0.18 |
| 6.90 | −0.27 | 0.14 |
| 7.00 | −0.24 | 0.12 |
| 7.10 | −0.18 | 0.12 |
| 7.20 | −0.10 | 0.13 |
| 7.30 | 0.00 | 0.14 |
| 7.40 | 0.10 | 0.14 |
| 7.50 | 0.21 | 0.14 |
| 7.60 | 0.31 | 0.14 |
| 7.70 | 0.39 | 0.11 |
| 7.80 | 0.41 | 0.06 |
| 7.90 | 0.34 | −0.05 |
| 8.00 | 0.19 | −0.20 |

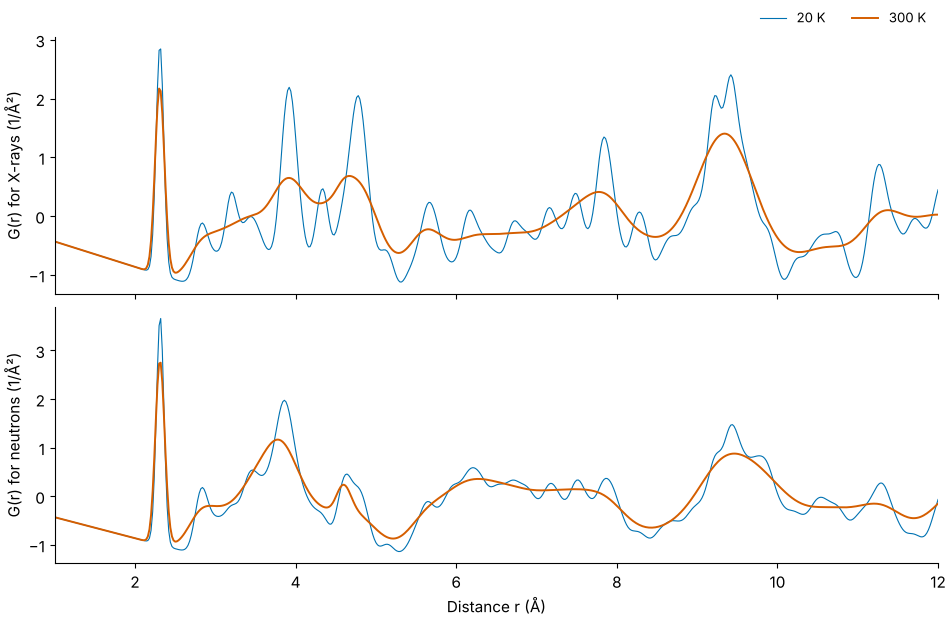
The reduced pair distribution function of S5 at 20 and 300 K, weighted for X-rays and for neutrons. The peaks' widths come from harmonic vibration alone, with no instrument's blur.

#### Kinetic energies and isotopes

An atom's kinetic energy K is half of its share of every mode's energy, and its mean force constant is its mass times its mean square angular frequency. K exceeds the classical 3kT/2 by an amount that, when hot, goes as the force constant over the mass, so among one element's sites the stiffest draws the heavy isotopes most. Modes too soft to count elsewhere are given their classical energy here. For a nominal isotope one unit heavier than the element's mean mass m, whether or not it has one, ln β = (K/kT − 3/2)/(m + 1), to first order in the mass. For the first site below at 300 K that is (40.261/25.852 − 1.5)/(35.45 + 1) = 1.57×10⁻³. Between two phases at equilibrium the difference of their 1000 ln β is the vibrational part of the fractionation, per thousand. In the heaviest elements the nucleus's size matters more.

| Element | Atoms | Nearest neighbour (Å) | K at 20 K (meV) | K at 300 K | K at 600 K | Force constant (N/m) | 1000 ln β at 300 K | At 600 K |
| --- | --- | --- | --- | --- | --- | --- | --- | --- |
| Cl | 1 | 2.800 | 12.514 | 40.261 | 78.304 | 42 | 1.57 | 0.40 |
| Cl | 1 | 2.753 | 12.069 | 40.179 | 78.262 | 40 | 1.49 | 0.37 |
| Cl | 1 | 2.262 | 14.909 | 41.711 | 79.066 | 86 | 3.11 | 0.80 |
| Cl | 1 | 2.278 | 17.336 | 42.016 | 79.214 | 94 | 3.44 | 0.88 |
| Cl | 1 | 2.346 | 14.388 | 41.276 | 78.834 | 72 | 2.65 | 0.68 |
| Cl | 1 | 2.292 | 15.545 | 41.860 | 79.143 | 90 | 3.27 | 0.84 |
| Cl | 1 | 2.337 | 15.988 | 41.648 | 79.025 | 83 | 3.05 | 0.78 |
| Cl | 1 | 2.284 | 15.592 | 41.646 | 79.025 | 83 | 3.04 | 0.78 |
| Cl | 1 | 2.300 | 15.387 | 41.796 | 79.110 | 88 | 3.20 | 0.82 |
| Cl | 1 | 2.296 | 15.658 | 41.796 | 79.107 | 88 | 3.20 | 0.82 |
| Cl | 1 | 2.311 | 14.985 | 41.661 | 79.039 | 84 | 3.06 | 0.79 |
| Cl | 1 | 2.816 | 11.481 | 40.045 | 78.195 | 36 | 1.34 | 0.34 |
| Cl | 1 | 2.331 | 15.883 | 41.625 | 79.013 | 83 | 3.02 | 0.77 |
| Cl | 1 | 2.310 | 15.459 | 41.673 | 79.043 | 84 | 3.07 | 0.79 |
| Cl | 1 | 2.320 | 15.034 | 41.580 | 78.993 | 81 | 2.97 | 0.76 |
| Cl | 1 | 2.322 | 15.605 | 41.618 | 79.011 | 82 | 3.01 | 0.77 |
| Cl | 1 | 2.306 | 16.040 | 41.813 | 79.115 | 88 | 3.22 | 0.83 |
| Cl | 1 | 2.329 | 15.148 | 41.501 | 78.951 | 79 | 2.89 | 0.74 |
| Cl | 1 | 2.816 | 12.063 | 40.138 | 78.241 | 39 | 1.44 | 0.36 |
| Cl | 1 | 2.271 | 15.407 | 41.667 | 79.039 | 84 | 3.07 | 0.79 |
| Cl | 1 | 2.811 | 11.559 | 40.045 | 78.194 | 36 | 1.34 | 0.34 |
| Cl | 1 | 2.340 | 15.417 | 41.525 | 78.962 | 80 | 2.91 | 0.75 |
| Cl | 1 | 2.338 | 15.483 | 41.497 | 78.946 | 79 | 2.89 | 0.74 |
| Cl | 1 | 2.315 | 16.035 | 41.727 | 79.068 | 86 | 3.13 | 0.80 |
| Cl | 1 | 2.330 | 14.922 | 41.467 | 78.933 | 78 | 2.85 | 0.73 |
| Cl | 1 | 2.309 | 15.097 | 41.601 | 79.006 | 82 | 3.00 | 0.77 |
| Cl | 1 | 2.324 | 14.232 | 41.406 | 78.905 | 76 | 2.79 | 0.72 |
| K | 1 | 3.126 | 9.492 | 39.636 | 77.987 | 27 | 0.83 | 0.21 |
| K | 1 | 3.039 | 9.998 | 39.759 | 78.050 | 31 | 0.95 | 0.24 |
| K | 1 | 3.112 | 8.839 | 39.517 | 77.927 | 23 | 0.71 | 0.18 |
| K | 1 | 3.124 | 9.135 | 39.564 | 77.951 | 25 | 0.76 | 0.19 |
| Cs | 1 | 3.444 | 5.230 | 39.033 | 77.684 | 27 | 0.07 | 0.02 |
| Cs | 1 | 3.401 | 5.487 | 39.051 | 77.693 | 29 | 0.08 | 0.02 |
| Cs | 1 | 3.400 | 5.818 | 39.106 | 77.720 | 35 | 0.09 | 0.02 |
| Au | 1 | 2.271 | 7.085 | 39.692 | 78.025 | 148 | 0.18 | 0.05 |
| Au | 1 | 2.262 | 6.993 | 39.688 | 78.024 | 147 | 0.18 | 0.05 |
| Hg | 1 | 2.292 | 6.775 | 39.725 | 78.045 | 157 | 0.18 | 0.05 |
| Hg | 1 | 2.337 | 6.804 | 39.596 | 77.976 | 135 | 0.16 | 0.04 |
| Hg | 1 | 2.324 | 6.750 | 39.619 | 77.988 | 139 | 0.16 | 0.04 |
| Hg | 1 | 2.306 | 6.868 | 39.691 | 78.026 | 151 | 0.18 | 0.05 |
| Hg | 1 | 2.310 | 6.860 | 39.671 | 78.016 | 148 | 0.17 | 0.04 |
| Hg | 1 | 2.300 | 6.980 | 39.699 | 78.031 | 153 | 0.18 | 0.05 |
| Hg | 1 | 2.309 | 6.761 | 39.674 | 78.017 | 148 | 0.17 | 0.04 |
| Hg | 1 | 2.330 | 6.817 | 39.625 | 77.991 | 140 | 0.16 | 0.04 |
| Hg | 1 | 2.329 | 7.035 | 39.654 | 78.006 | 144 | 0.17 | 0.04 |

### Limits

As a test, six supercells were drawn from the harmonic phonons' own distribution of displacements, with zero-point motion. This is the rms force that the harmonic constants miss in them, as a share of the whole, at the first of 100, 300 and 600 K where it passes 40%. A large share need not shift an element's mean frequency much.

| T (K) | All atoms of S5 | Cl | K | Cs | Au | Hg |
| --- | --- | --- | --- | --- | --- | --- |
| 300 | 48% | 48% | 52% | 51% | 38% | 47% |

The motion is harmonic, so the peaks are symmetric. These values have no error bar of their own. In S5 48% of the rms force at 300 K isn't harmonic, so its values at that temperature and above are rough. No separate long-range electric term is added to the phonons, so the splitting of longitudinal from transverse optical modes is missing at Γ and rough near it. Neutrons are strongly absorbed by natural Hg, and that absorption is left out.

## Optical properties of Cs3K4Hg9Au2Cl27 in polymorph S5

It is one ordered structure, in space group P1.

#### Set-up

The cell has 45 atoms, and these vectors in Å, which fix the axes x, y and z and all fractional coordinates: a₁ = (9.2448, -0.0476, 0.0721); a₂ = (-0.6296, 9.3598, 0.0081); a₃ = (-2.0503, -3.1831, 15.0671). The ground state is that of r²SCAN+rVV10 in VASP, at 600 eV on a 3×3×2 mesh, with 470 valence electrons.

```
       N       E                     dE             d eps       ncg     rms          rms(c)
DAV:   1    -0.860054070969E+03   -0.86005E+03   -0.96680E+00  7800   0.146E+01    0.799E+00
DAV:   2    -0.860048325985E+03    0.57450E-02   -0.60811E-01 10335   0.411E+00    0.503E+00
DAV:   3    -0.860054475407E+03   -0.61494E-02   -0.14214E-01 10140   0.205E+00    0.113E+00
DAV:   4    -0.860053517219E+03    0.95819E-03   -0.23964E-02  9945   0.103E+00    0.795E-01
DAV:   5    -0.860053792433E+03   -0.27521E-03   -0.58612E-03 10875   0.299E-01    0.303E-01
DAV:   6    -0.860053761255E+03    0.31178E-04   -0.67673E-04  9990   0.233E-01    0.149E-01
DAV:   7    -0.860053787139E+03   -0.25885E-04   -0.29550E-04  8715   0.809E-02    0.591E-02
DAV:   8    -0.860053771408E+03    0.15732E-04   -0.45265E-05  6030   0.532E-02    0.181E-02
DAV:   9    -0.860053770006E+03    0.14021E-05   -0.28204E-05  5070   0.208E-02
   1 F= -.86005377E+03 E0= -.86005377E+03  d E =-.210063E-44
```

Its density was then held while many empty bands were found on other meshes. ε₂ is the sum of the squared dipoles of all the vertical transitions at each energy, broadened by Gaussians of 0.1 eV, since tetrahedra need too much memory in so large a cell. This treats electrons and holes as independent, so it has no excitons, no local fields and no transitions that need a phonon. These are the optical run's main settings.

```
ENCUT = 600
NBANDS = 594
ISMEAR = 0
SIGMA = 0.1
METAGGA = R2SCAN
LUSE_VDW = True
BPARAM = 11.95
CPARAM = 0.0093
ICHARG = 11
LOPTICS = True
OMEGAMAX = 120
NEDOS = 12001
CSHIFT = 1e-06
```

#### Convergence

Both meshes are moved off Γ by half a step, along each axis that has more than one point. A point that lies right on a light band's edge gives that edge too much weight, and here the edge is at Γ.

On the 2×2×1 mesh VASP's real part begins with the static tensor:

```
  frequency dependent      REAL DIELECTRIC FUNCTION (independent particle, no local field effects) density-density
     E(ev)        X           Y           Z
    0.000000    3.898958    3.409186    3.444093
```

On the 3×3×2 mesh VASP's real part begins with the static tensor:

```
  frequency dependent      REAL DIELECTRIC FUNCTION (independent particle, no local field effects) density-density
     E(ev)        X           Y           Z
    0.000000    3.906466    3.411225    3.446354
```

| Mesh | Distinct points | Bands | Complete to (eV) | Least direct gap (eV) | ε₁(0) along x | Along y | Along z | Mean |
| --- | --- | --- | --- | --- | --- | --- | --- | --- |
| 2×2×1 | 2 | 600 | 23.51 | 2.949 | 3.899 | 3.409 | 3.444 | 3.584 |
| 3×3×2 | 9 | 600 | 23.35 | 2.826 | 3.906 | 3.411 | 3.446 | 3.588 |

A run is complete up to its top band's lowest level, measured from the valence top. VASP rounds the number of bands up to suit its processors, so two meshes can have unlike numbers. The finer mesh is the one used from here on. As a check, the static limit was also summed directly from the dipoles at the mesh's points, as ε = 1 + (8π e²/V) Σ w r²/ΔE, where r² is the squared dipole as a mean over x, y and z, with e² = 14.400 eV Å, V = 1305.06 Å³ and w each point's weight with its spins. That gives 3.588, against 3.588 from VASP. Up to 21 eV, where both runs are complete, this sum is 3.486 on the coarser mesh and 3.489 on the finer. The table shows how this sum and the oscillator strengths build up with the transitions' energy.

| Up to (eV) | ε₁(0) so far | Electrons' worth of strength |
| --- | --- | --- |
| 3 | 1.001 | 0.01 |
| 4 | 1.130 | 1.67 |
| 5 | 1.330 | 5.48 |
| 6 | 1.598 | 13.39 |
| 7 | 2.003 | 29.34 |
| 8 | 2.238 | 41.72 |
| 9 | 2.433 | 55.08 |
| 10 | 2.628 | 71.67 |
| 12 | 2.908 | 103.57 |
| 14 | 3.132 | 139.28 |
| 16 | 3.306 | 176.00 |
| 18 | 3.402 | 202.01 |
| 20 | 3.464 | 223.02 |
| 22 | 3.517 | 245.38 |
| 24 | 3.553 | 263.00 |
| 26 | 3.570 | 273.40 |
| 28 | 3.580 | 279.96 |
| 30 | 3.584 | 283.21 |
| all | 3.588 | 293.82 |

A complete set of bands would give about the cell's 470 electrons, so 176 are missing, all in transitions above 23.35 eV. One electron's strength at the energy ΔE adds (4π e² ħ²/mV)/ΔE² = 1.06 eV²/ΔE² to the static permittivity. So the permittivity here is too low, by at most 176 × 1.06/23.35² = 0.34, and by less as far as those transitions lie higher.

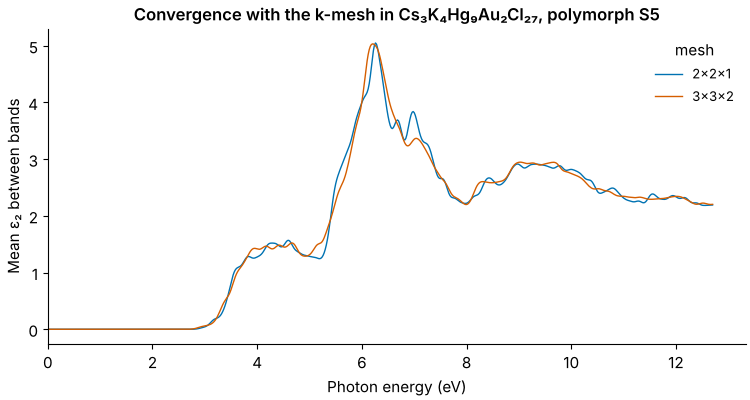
The mean ε₂ of transitions between bands on each k-mesh, as calculated, with no shift and no further smoothing.

#### The gap

The band edges were sought on the finer mesh and in a further run at the held density, at Γ and at the band edges' own points. These are VASP's levels in eV round the gap, where the edges and the least direct gap lie.

```
 k-point     4 :       0.1667    0.5000    0.2500
  band No.  band energies     occupation
    234       0.6556      2.00000
    235       0.7245      2.00000
    236       3.8061      0.00000
    237       3.9002      0.00000
 k-point     3 :       0.0000    0.0000    0.0000
  band No.  band energies     occupation
    234       0.6258      2.00000
    235       0.6633      2.00000
    236       3.3806      0.00000
    237       3.8619      0.00000
```

So r²SCAN+rVV10 has the valence top at (0.167, 0.5, 0.25) and the conduction bottom at Γ, and its gap is 3.3806 − 0.7245 = 2.656 eV. The least direct gap is 2.717 eV, at Γ.

A semilocal functional tends to make gaps too narrow, so the levels were calculated again in the hybrid HSE06. A gap needs fewer k-points than a spectrum does. It was run at 500 eV on a 2×2×1 mesh, with the band edges' own points added at no weight where the mesh lacks them. r²SCAN was run first with the same settings and no rVV10, to give the starting orbitals and a gap to compare with.

```
 k-point     3 :       0.0000    0.5000    0.0000
  band No.  band energies     occupation
    234       0.6887      2.00000
    235       0.7483      2.00000
    236       3.8237      0.00000
    237       3.8349      0.00000
 k-point     1 :       0.0000    0.0000    0.0000
  band No.  band energies     occupation
    234       0.6416      2.00000
    235       0.6786      2.00000
    236       3.4202      0.00000
    237       3.8896      0.00000
```

Its gap is 3.4202 − 0.7483 = 2.672 eV, and its least direct gap among these few points 2.742 eV. The hybrid then took these settings and cycles.

```
ENCUT = 500
NBANDS = 260
GGA = PE
LHFCALC = True
HFSCREEN = 0.20787
PRECFOCK = Fast
```

```
       N       E                     dE             d eps       ncg     rms          rms(c)
DAV:   1    -0.147596114184E+03   -0.14760E+03   -0.51981E+00  3500   0.112E+01    0.218E+01
DAV:   2    -0.147669995617E+03   -0.73881E-01   -0.53698E-01  4460   0.264E+00    0.189E+01
DAV:   3    -0.147664245129E+03    0.57505E-02   -0.37951E-02  4840   0.786E-01    0.150E+01
DAV:   4    -0.147660221473E+03    0.40237E-02   -0.80977E-03  3020   0.350E-01    0.114E+01
DAV:   5    -0.147659045041E+03    0.11764E-02   -0.25216E-03  2000   0.224E-01    0.866E+00
DAV:   6    -0.147658736849E+03    0.30819E-03   -0.22545E-03  1840   0.237E-01    0.658E+00
DAV:   7    -0.147658714841E+03    0.22008E-04   -0.14341E-03  1600   0.218E-01
   1 F= -.14765871E+03 E0= -.14765871E+03  d E =-.196880E-30
```

These are its levels at every point that was run.

```
 k-point     1 :       0.0000    0.0000    0.0000
  band No.  band energies     occupation
    234       0.0459      2.00000
    235       0.1767      2.00000
    236       3.7547      0.00000
    237       4.2576      0.00000
 k-point     2 :       0.5000    0.0000    0.0000
  band No.  band energies     occupation
    234       0.1125      2.00000
    235       0.1949      2.00000
    236       4.2832      0.00000
    237       4.5209      0.00000
 k-point     3 :       0.0000    0.5000    0.0000
  band No.  band energies     occupation
    234       0.1999      2.00000
    235       0.2299      2.00000
    236       4.1855      0.00000
    237       4.2166      0.00000
 k-point     4 :       0.5000    0.5000    0.0000
  band No.  band energies     occupation
    234       0.1377      2.00000
    235       0.1936      2.00000
    236       4.3044      0.00000
    237       4.5714      0.00000
 k-point     5 :      -0.3333    0.3333    0.5000
  band No.  band energies     occupation
    234       0.1135      2.00000
    235       0.2178      2.00000
    236       4.1793      0.00000
    237       4.4781      0.00000
```

The valence top lies at (0, 0.5, 0) and the conduction bottom at Γ, so the gap is 3.7547 − 0.2299 = 3.525 eV. Among these points the least direct gap is 3.578 eV, at Γ. At the same settings the hybrid thus changes the gap by +0.853 eV. Those settings, with no rVV10, a lower cutoff and fewer points, take the gap from r²SCAN+rVV10's 2.656 to 2.672 eV, which no error bar here covers. Against the gap of the spectrum's own bands, HSE06's lies 3.5248 − 2.6561 = 0.8687 eV higher. Moving all their empty levels up by that puts their least direct gap at 2.717 + 0.869 = 3.59 eV.

For an error bar both were run again on a 1×1×1 mesh. First r²SCAN, then HSE06:

```
 k-point     2 :      -0.3333    0.3333    0.5000
  band No.  band energies     occupation
    234       0.6411      2.00000
    235       0.7372      2.00000
    236       3.8145      0.00000
    237       4.0839      0.00000
 k-point     1 :       0.0000    0.0000    0.0000
  band No.  band energies     occupation
    234       0.6426      2.00000
    235       0.6789      2.00000
    236       3.4222      0.00000
    237       3.8934      0.00000
```

```
 k-point     2 :      -0.3333    0.3333    0.5000
  band No.  band energies     occupation
    234       0.1217      2.00000
    235       0.2271      2.00000
    236       4.1777      0.00000
    237       4.4778      0.00000
 k-point     1 :       0.0000    0.0000    0.0000
  band No.  band energies     occupation
    234       0.0403      2.00000
    235       0.1701      2.00000
    236       3.7708      0.00000
    237       4.2726      0.00000
```

Here the gaps are 3.4222 − 0.7372 = 2.685 eV and 3.7708 − 0.2271 = 3.544 eV, so the hybrid's change is +0.859 eV. HSE06's gaps on the two meshes differ by |3.5248 − 3.5437| = 0.0189 eV.

Heavy atoms' orbitals make up part of the band edges, so r²SCAN was also run with spinors and spin–orbit coupling, self-consistently on a 2×2×1 mesh with the band edges' own points added. Without the coupling it gave edges that are already printed above. These are the edges with it, where each level holds one electron.

```
 k-point     5 :      -0.3333    0.3333    0.5000
  band No.  band energies     occupation
    467       0.8091      1.00000
    468       0.8340      1.00000
    469       0.8809      1.00000
    470       0.9205      1.00000
    471       3.8104      0.00000
    472       3.8143      0.00000
    473       4.0805      0.00000
    474       4.0832      0.00000
 k-point     1 :       0.0000    0.0000    0.0000
  band No.  band energies     occupation
    467       0.8193      1.00000
    468       0.8193      1.00000
    469       0.8822      1.00000
    470       0.8822      1.00000
    471       3.4246      0.00000
    472       3.4246      0.00000
    473       3.8898      0.00000
    474       3.8898      0.00000
```

The gap goes from 3.4202 − 0.7483 = 2.672 eV to 3.4246 − 0.9205 = 2.504 eV, a change of -0.168 eV. Added to HSE06's gap, that gives 3.36 eV. The spectrum below leaves the coupling out.

#### Which transitions are allowed

A transition's oscillator strength along an axis is f = ΔE |r|² / (ħ²/2m), with r the dipole between its two states, read from VASP's file WAVEDER. It is added up over degenerate levels, for one spin. ħ²/2m is 3.810 eV Å². Here and below, physical constants are CODATA's. V1 is the highest filled band and C1 the lowest empty one. Here a transition counts as allowed if f reaches 0.05 along some axis, as forbidden if it stays under 0.001, and as weak in between. These are the lowest at the points of the further run, among those from at most the 11 highest filled bands to at most the 7 lowest empty ones, with r²SCAN+rVV10's own energies.

At (-0.167, 0.167, 0.25):

| ΔE (eV) | From | To | r² along x, y, z (Å²) | f along x | f along y | f along z | Kind |
| --- | --- | --- | --- | --- | --- | --- | --- |
| 2.826 | V1 (Au d 44% and Cl p 42%) | C1 (Hg s 37%, Cl p 31%, Hg d 13% and Cl s 11%) | 0.0001, 0.0022, 0.0122 | 0.0001 | 0.0017 | 0.0091 | weak |
| 2.880 | V2 (Au d 40%, Cl p 39% and Hg d 11%) | C1 (Hg s 37%, Cl p 31%, Hg d 13% and Cl s 11%) | 0.0082, 0.0130, 0.0077 | 0.0062 | 0.0099 | 0.0058 | weak |
| 2.961 | V3 (Au d 55% and Cl p 39%) | C1 (Hg s 37%, Cl p 31%, Hg d 13% and Cl s 11%) | 0.0018, 0.0057, 0.0025 | 0.0014 | 0.0045 | 0.0020 | weak |
| 3.033 | V4 (Cl p 46%, Au d 31% and Hg d 16%) | C1 (Hg s 37%, Cl p 31%, Hg d 13% and Cl s 11%) | 0.0036, 0.0031, 0.0065 | 0.0028 | 0.0025 | 0.0052 | weak |
| 3.061 | V5 (Cl p 48%, Au d 33% and Hg d 13%) | C1 (Hg s 37%, Cl p 31%, Hg d 13% and Cl s 11%) | 0.0022, 0.0261, 0.0002 | 0.0018 | 0.0210 | 0.0002 | weak |
| 3.125 | V6 (Au d 48% and Cl p 45%) | C1 (Hg s 37%, Cl p 31%, Hg d 13% and Cl s 11%) | 0.0038, 0.0001, 0.0065 | 0.0031 | 0.0001 | 0.0053 | weak |
| 3.161 | V7 (Cl p 55%, Au d 21% and Hg d 17%) | C1 (Hg s 37%, Cl p 31%, Hg d 13% and Cl s 11%) | 0.0003, 0.0078, 0.0093 | 0.0002 | 0.0065 | 0.0077 | weak |
| 3.220 | V1 (Au d 44% and Cl p 42%) | C2 (Cl p 37%, Hg s 36% and Hg d 13%) | 0.0002, 0.0037, 0.0009 | 0.0002 | 0.0032 | 0.0008 | weak |
| 3.273 | V2 (Au d 40%, Cl p 39% and Hg d 11%) | C2 (Cl p 37%, Hg s 36% and Hg d 13%) | 0.0036, 0.0018, 0.0253 | 0.0031 | 0.0015 | 0.0218 | weak |
| 3.279 | V8 (Cl p 63%, Au d 17% and Hg d 15%) | C1 (Hg s 37%, Cl p 31%, Hg d 13% and Cl s 11%) | 0.0009, 0.1125, 0.0149 | 0.0008 | 0.0969 | 0.0129 | allowed |
| 3.351 | V9 (Cl p 67% and Hg d 18%) | C1 (Hg s 37%, Cl p 31%, Hg d 13% and Cl s 11%) | 0.0069, 0.0827, 0.0253 | 0.0061 | 0.0728 | 0.0222 | allowed |
| 3.354 | V3 (Au d 55% and Cl p 39%) | C2 (Cl p 37%, Hg s 36% and Hg d 13%) | 0.0057, 0.0019, 0.0006 | 0.0050 | 0.0017 | 0.0006 | weak |

At (-0.333, 0.333, 0.5):

| ΔE (eV) | From | To | r² along x, y, z (Å²) | f along x | f along y | f along z | Kind |
| --- | --- | --- | --- | --- | --- | --- | --- |
| 3.061 | V1 (Cl p 44%, Au d 39% and Hg d 12%) | C1 (Hg s 39%, Cl p 35% and Hg d 12%) | 0.0023, 0.0101, 0.0064 | 0.0019 | 0.0081 | 0.0051 | weak |
| 3.159 | V2 (Au d 42% and Cl p 39%) | C1 (Hg s 39%, Cl p 35% and Hg d 12%) | 0.0025, 0.0106, 0.0048 | 0.0021 | 0.0088 | 0.0040 | weak |
| 3.209 | V3 (Au d 48% and Cl p 42%) | C1 (Hg s 39%, Cl p 35% and Hg d 12%) | 0.0036, 0.0038, 0.0068 | 0.0030 | 0.0032 | 0.0057 | weak |
| 3.277 | V4 (Cl p 42%, Au d 36% and Hg d 14%) | C1 (Hg s 39%, Cl p 35% and Hg d 12%) | 0.0109, 0.0010, 0.0117 | 0.0094 | 0.0008 | 0.0101 | weak |
| 3.331 | V1 (Cl p 44%, Au d 39% and Hg d 12%) | C2 (Cl p 37%, Hg s 37% and Hg d 12%) | 0.0020, 0.0063, 0.0101 | 0.0017 | 0.0055 | 0.0088 | weak |
| 3.333 | V5 (Cl p 51%, Au d 29% and Hg d 15%) | C1 (Hg s 39%, Cl p 35% and Hg d 12%) | 0.0037, 0.0287, 0.0114 | 0.0033 | 0.0251 | 0.0100 | weak |
| 3.408 | V6 (Cl p 48% and Au d 42%) | C1 (Hg s 39%, Cl p 35% and Hg d 12%) | 0.0037, 0.0118, 0.0117 | 0.0033 | 0.0106 | 0.0104 | weak |
| 3.429 | V2 (Au d 42% and Cl p 39%) | C2 (Cl p 37%, Hg s 37% and Hg d 12%) | 0.0039, 0.0146, 0.0194 | 0.0035 | 0.0131 | 0.0174 | weak |
| 3.430 | V7 (Cl p 51% and Au d 35%) | C1 (Hg s 39%, Cl p 35% and Hg d 12%) | 0.0074, 0.0320, 0.0152 | 0.0066 | 0.0288 | 0.0137 | weak |
| 3.432 | V1 (Cl p 44%, Au d 39% and Hg d 12%) | C3 (Hg s 41%, Cl p 36% and Hg d 11%) | 0.0090, 0.0027, 0.0265 | 0.0081 | 0.0024 | 0.0238 | weak |
| 3.478 | V3 (Au d 48% and Cl p 42%) | C2 (Cl p 37%, Hg s 37% and Hg d 12%) | 0.0113, 0.0093, 0.0065 | 0.0103 | 0.0085 | 0.0060 | weak |
| 3.508 | V1 (Cl p 44%, Au d 39% and Hg d 12%) | C4 (Hg s 40% and Cl p 35%) | 0.0041, 0.0033, 0.0023 | 0.0038 | 0.0031 | 0.0022 | weak |

At Γ:

| ΔE (eV) | From | To | r² along x, y, z (Å²) | f along x | f along y | f along z | Kind |
| --- | --- | --- | --- | --- | --- | --- | --- |
| 2.717 | V1 (Au d 46% and Cl p 38%) | C1 (Hg s 36%, Cl p 28%, Hg d 14% and Cl s 12%) | 0.0123, 0.0224, 0.0007 | 0.0088 | 0.0160 | 0.0005 | weak |
| 2.755 | V2 (Au d 47% and Cl p 39%) | C1 (Hg s 36%, Cl p 28%, Hg d 14% and Cl s 12%) | 0.0001, 0.0022, 0.0088 | 0.0000 | 0.0016 | 0.0064 | weak |
| 2.816 | V3 (Au d 53% and Cl p 41%) | C1 (Hg s 36%, Cl p 28%, Hg d 14% and Cl s 12%) | 0.0001, 0.0012, 0.0107 | 0.0001 | 0.0009 | 0.0079 | weak |
| 2.863 | V4 (Cl p 45%, Au d 35% and Hg d 13%) | C1 (Hg s 36%, Cl p 28%, Hg d 14% and Cl s 12%) | 0.0050, 0.0008, 0.0002 | 0.0038 | 0.0006 | 0.0002 | weak |
| 2.954 | V5 (Cl p 50%, Au d 30% and Hg d 15%) | C1 (Hg s 36%, Cl p 28%, Hg d 14% and Cl s 12%) | 0.0019, 0.0272, 0.0067 | 0.0015 | 0.0211 | 0.0052 | weak |
| 2.974 | V6 (Au d 47% and Cl p 44%) | C1 (Hg s 36%, Cl p 28%, Hg d 14% and Cl s 12%) | 0.0010, 0.0016, 0.0120 | 0.0008 | 0.0012 | 0.0094 | weak |
| 3.023 | V7 (Cl p 54%, Hg d 19% and Au d 18%) | C1 (Hg s 36%, Cl p 28%, Hg d 14% and Cl s 12%) | 0.0084, 0.0568, 0.0005 | 0.0067 | 0.0451 | 0.0004 | weak |
| 3.156 | V8 (Cl p 67%, Hg d 17% and Au d 10%) | C1 (Hg s 36%, Cl p 28%, Hg d 14% and Cl s 12%) | 0.0574, 0.0225, 0.0778 | 0.0476 | 0.0186 | 0.0645 | allowed |
| 3.191 | V9 (Cl p 66% and Hg d 19%) | C1 (Hg s 36%, Cl p 28%, Hg d 14% and Cl s 12%) | 0.0338, 0.0052, 0.0313 | 0.0283 | 0.0044 | 0.0262 | weak |
| 3.199 | V1 (Au d 46% and Cl p 38%) | C2 (Cl p 38%, Hg s 37% and Hg d 13%) | 0.0041, 0.0013, 0.0064 | 0.0034 | 0.0011 | 0.0054 | weak |
| 3.236 | V2 (Au d 47% and Cl p 39%) | C2 (Cl p 38%, Hg s 37% and Hg d 13%) | 0.0000, 0.0027, 0.0140 | 0.0000 | 0.0023 | 0.0119 | weak |
| 3.249 | V10 (Cl p 80%) | C1 (Hg s 36%, Cl p 28%, Hg d 14% and Cl s 12%) | 0.0009, 0.0018, 0.1676 | 0.0008 | 0.0015 | 0.1429 | allowed |

The lowest transition, at Γ, goes from Au d 46% and Cl p 38% to Hg s 36%, Cl p 28%, Hg d 14% and Cl s 12%. It is weak, with f = 0.016 along y. The lowest allowed one at the points listed lies 0.439 eV higher, at Γ.

#### The spectrum

These are rows of VASP's imaginary part, every 0.1 eV and then every 0.5, on the 3×3×2 mesh, from just under the gap, before any shift.

```
  frequency dependent IMAGINARY DIELECTRIC FUNCTION (independent particle, no local field effects) density-density
     E(ev)      X         Y         Z
    2.500000    0.000000    0.000000    0.000000
    2.600000    0.000003    0.000012    0.000043
    2.700000    0.000295    0.000859    0.001679
    2.800000    0.005590    0.013304    0.012779
    2.900000    0.023758    0.050787    0.034349
    3.000000    0.044952    0.076501    0.059696
    3.100000    0.070581    0.097678    0.091448
    3.200000    0.131890    0.207213    0.151580
    3.300000    0.232952    0.430696    0.385597
    3.400000    0.387251    0.547943    0.630837
    3.500000    0.607906    0.773976    0.708204
    3.600000    0.833616    1.165553    0.914446
    3.700000    0.940018    1.424915    0.951391
    3.800000    1.075350    1.648589    1.043936
    3.900000    1.193819    1.727604    1.306052
    4.000000    1.317459    1.598307    1.366858
    4.100000    1.446508    1.567007    1.300054
    4.200000    1.501472    1.527473    1.316556
    4.300000    1.474189    1.430103    1.347271
    4.400000    1.563244    1.477606    1.404935
    4.500000    1.639480    1.392775    1.321697
    4.600000    1.804369    1.332270    1.331775
    4.700000    1.887500    1.197141    1.429383
    4.800000    1.683608    1.054608    1.335453
    4.900000    1.665241    1.011627    1.194173
    5.000000    1.824494    1.007990    1.107350
    5.100000    2.151096    0.989479    1.187948
    5.200000    2.364689    0.910982    1.276181
    5.300000    2.625918    0.999024    1.327775
    5.400000    3.124075    1.102680    1.516930
    5.500000    3.842088    1.106947    1.841603
    5.600000    4.152299    1.244375    2.142095
    5.700000    4.631602    1.409767    2.323108
    5.800000    5.195395    1.772799    2.610783
    5.900000    5.689184    2.141566    3.024463
    6.000000    6.192673    2.508788    3.360762
    6.100000    7.010227    3.296724    3.893961
    6.200000    7.483049    3.679108    3.919642
    6.300000    7.403939    3.475863    3.897072
    6.400000    6.909165    3.049182    3.723453
    6.500000    6.212507    2.810506    3.328505
    6.600000    5.400340    2.755246    3.211982
    6.700000    4.873309    2.720892    3.149424
    6.800000    4.379093    2.668993    2.926240
    6.900000    4.193861    2.715663    2.817460
    7.000000    4.366527    2.923176    2.798746
    7.100000    4.184172    2.977782    2.880977
    7.200000    3.747440    3.034834    2.809849
    7.300000    3.404060    3.083188    2.558588
    7.400000    3.083525    3.096900    2.321074
    7.500000    2.890326    2.894123    2.256925
    7.600000    2.857835    2.601228    2.262569
    7.700000    2.706168    2.403952    2.134160
    7.800000    2.531842    2.268117    2.161086
    7.900000    2.378136    2.196735    2.194559
    8.000000    2.283318    2.131932    2.189063
    8.100000    2.415577    2.248535    2.285759
    8.200000    2.623991    2.519050    2.448990
    8.300000    2.536250    2.809606    2.451351
    8.400000    2.405831    2.937983    2.435138
    8.500000    2.396573    2.787555    2.580134
    8.600000    2.477611    2.640073    2.687068
    8.700000    2.557893    2.686784    2.632123
    8.800000    2.681634    2.822842    2.691297
    8.900000    2.810605    2.973078    2.858921
    9.000000    2.891985    3.030602    2.894409
    9.100000    2.949173    2.949515    2.923542
    9.200000    2.879981    2.966256    2.937787
    9.300000    2.828223    3.006446    2.959103
    9.400000    2.815230    2.912796    2.947755
    9.500000    2.800676    3.017367    2.936651
    9.600000    2.791922    3.077078    2.936352
    9.700000    2.773047    3.016758    3.026293
    9.800000    2.669173    2.923217    2.940734
    9.900000    2.614747    2.901338    2.826531
   10.000000    2.547047    2.866150    2.817148
   10.100000    2.538556    2.762772    2.829478
   10.200000    2.508662    2.678859    2.800427
   10.300000    2.421683    2.607512    2.666431
   10.400000    2.363903    2.526593    2.562894
   10.500000    2.363146    2.493147    2.581646
   10.600000    2.374617    2.427433    2.570031
   10.700000    2.344882    2.394321    2.558781
   10.800000    2.268383    2.386648    2.511129
   10.900000    2.278134    2.331468    2.443278
   11.000000    2.316585    2.314685    2.410984
   11.100000    2.275554    2.336225    2.370907
   11.200000    2.222106    2.317733    2.429864
   11.300000    2.267829    2.252788    2.465288
   11.400000    2.259677    2.209454    2.460932
   11.500000    2.255940    2.176450    2.448323
   11.600000    2.286769    2.170142    2.442073
   11.700000    2.292421    2.234387    2.388076
   11.800000    2.235387    2.341229    2.360629
   11.900000    2.228230    2.359978    2.405053
   12.000000    2.267642    2.381624    2.393207
   12.100000    2.236055    2.393003    2.367146
   12.200000    2.143447    2.378070    2.349614
   12.300000    2.082929    2.322706    2.315488
   12.400000    2.057234    2.248392    2.305609
   12.500000    2.073440    2.262792    2.332349
   12.600000    2.023794    2.305993    2.304745
   12.700000    1.957728    2.361212    2.293677
   13.000000    1.949811    2.390722    2.267925
   13.500000    1.958910    2.610189    2.287848
   14.000000    2.113236    2.492629    2.385484
   14.500000    2.136325    2.360009    2.286345
   15.000000    2.101295    2.079778    2.140992
   15.500000    1.872013    1.783057    1.878842
   16.000000    1.522964    1.528059    1.530295
   16.500000    1.403333    1.398016    1.378475
   17.000000    1.241692    1.254815    1.267596
   17.500000    1.159372    1.179742    1.175486
   18.000000    1.059050    1.079361    1.050821
   18.500000    0.960268    0.996402    0.980550
   19.000000    0.862642    0.940772    0.916841
   19.500000    0.823302    0.933836    0.870568
   20.000000    0.793872    0.863533    0.840182
   20.500000    0.767066    0.836184    0.851589
   21.000000    0.818562    0.855506    0.906429
   21.500000    0.906182    0.908688    1.065316
   22.000000    0.814821    0.972468    0.954611
   22.500000    0.670116    0.784213    0.733020
   23.000000    0.569913    0.679318    0.648359
```

Every transition under 30 eV was moved up by the 0.869 eV that brings the gap to HSE06's, with its dipole kept, and ε₁ was found again. That takes the mean static permittivity from 3.59 to 3.33, with principal values from 3.09 to 3.70.

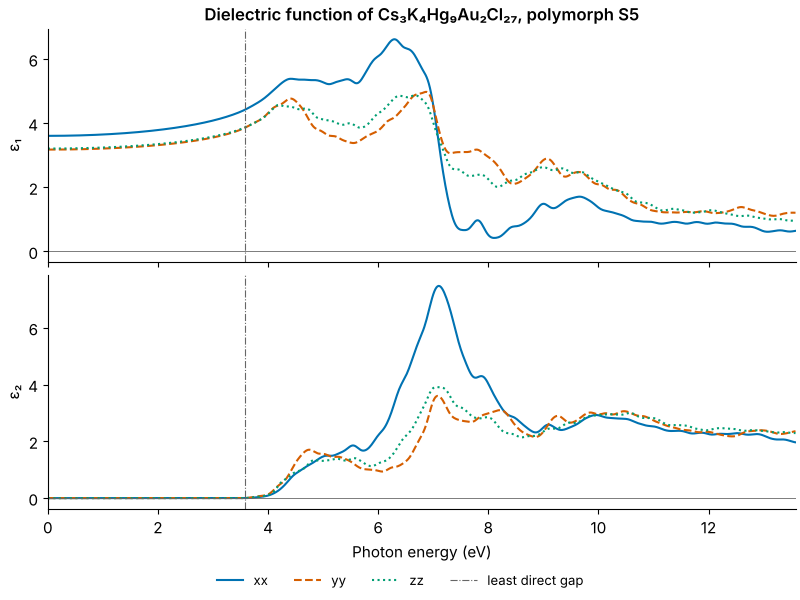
The real (top) and imaginary (bottom) diagonal parts of the dielectric tensor from independent transitions in r²SCAN+rVV10, moved up by 0.87 eV to HSE06's gap, smoothed by 0.05 eV.

The table gives the tensor that results, in the axes above, each value as a mean over 0.02 eV. The complex index is n + ik = √ε, the absorption coefficient is α = 4πk/λ, and the reflectance face on is |(√ε − 1)/(√ε + 1)|². In the table n, k and α are those of the mean of the tensor's diagonal, and R is the mean over its three principal polarisations.

| Energy (eV) | ε₁ xx | ε₁ yy | ε₁ zz | ε₁ xy | ε₁ xz | ε₁ yz | ε₂ xx | ε₂ yy | ε₂ zz | ε₂ xy | ε₂ xz | ε₂ yz | n | k | α (1/µm) | R (%) |
| --- | --- | --- | --- | --- | --- | --- | --- | --- | --- | --- | --- | --- | --- | --- | --- | --- |
| 0.0 | 3.61 | 3.18 | 3.21 | 0.02 | 0.21 | 0.07 | 0.00 | 0.00 | 0.00 | 0.00 | 0.00 | 0.00 | 1.825 | 0.000 | 0.00 | 8.5 |
| 0.5 | 3.62 | 3.19 | 3.22 | 0.02 | 0.21 | 0.07 | 0.00 | 0.00 | 0.00 | 0.00 | 0.00 | 0.00 | 1.827 | 0.000 | 0.00 | 8.5 |
| 1.0 | 3.65 | 3.21 | 3.24 | 0.02 | 0.21 | 0.07 | 0.00 | 0.00 | 0.00 | 0.00 | 0.00 | 0.00 | 1.835 | 0.000 | 0.00 | 8.7 |
| 1.5 | 3.70 | 3.25 | 3.28 | 0.02 | 0.22 | 0.07 | 0.00 | 0.00 | 0.00 | 0.00 | 0.00 | 0.00 | 1.847 | 0.000 | 0.00 | 8.8 |
| 2.0 | 3.79 | 3.32 | 3.35 | 0.02 | 0.22 | 0.08 | 0.00 | 0.00 | 0.00 | 0.00 | 0.00 | 0.00 | 1.867 | 0.000 | 0.00 | 9.1 |
| 2.5 | 3.91 | 3.41 | 3.44 | 0.02 | 0.23 | 0.08 | 0.00 | 0.00 | 0.00 | 0.00 | 0.00 | 0.00 | 1.894 | 0.000 | 0.00 | 9.5 |
| 2.6 | 3.94 | 3.44 | 3.47 | 0.02 | 0.24 | 0.09 | 0.00 | 0.00 | 0.00 | 0.00 | 0.00 | 0.00 | 1.901 | 0.000 | 0.00 | 9.6 |
| 2.7 | 3.97 | 3.46 | 3.49 | 0.02 | 0.24 | 0.09 | 0.00 | 0.00 | 0.00 | 0.00 | 0.00 | 0.00 | 1.908 | 0.000 | 0.00 | 9.7 |
| 2.8 | 4.00 | 3.49 | 3.52 | 0.02 | 0.24 | 0.09 | 0.00 | 0.00 | 0.00 | 0.00 | 0.00 | 0.00 | 1.916 | 0.000 | 0.00 | 9.8 |
| 2.9 | 4.04 | 3.52 | 3.55 | 0.02 | 0.24 | 0.09 | 0.00 | 0.00 | 0.00 | 0.00 | 0.00 | 0.00 | 1.925 | 0.000 | 0.00 | 10.0 |
| 3.0 | 4.08 | 3.55 | 3.58 | 0.03 | 0.24 | 0.09 | 0.00 | 0.00 | 0.00 | 0.00 | 0.00 | 0.00 | 1.934 | 0.000 | 0.00 | 10.1 |
| 3.1 | 4.13 | 3.59 | 3.62 | 0.03 | 0.25 | 0.10 | 0.00 | 0.00 | 0.00 | 0.00 | 0.00 | 0.00 | 1.944 | 0.000 | 0.00 | 10.3 |
| 3.2 | 4.18 | 3.63 | 3.66 | 0.03 | 0.25 | 0.10 | 0.00 | 0.00 | 0.00 | 0.00 | 0.00 | 0.00 | 1.955 | 0.000 | 0.00 | 10.4 |
| 3.3 | 4.23 | 3.68 | 3.70 | 0.03 | 0.25 | 0.10 | 0.00 | 0.00 | 0.00 | 0.00 | 0.00 | 0.00 | 1.967 | 0.000 | 0.00 | 10.6 |
| 3.4 | 4.29 | 3.73 | 3.75 | 0.03 | 0.25 | 0.11 | 0.00 | 0.00 | 0.00 | 0.00 | 0.00 | 0.00 | 1.981 | 0.000 | 0.00 | 10.8 |
| 3.5 | 4.36 | 3.80 | 3.81 | 0.04 | 0.25 | 0.11 | 0.00 | 0.00 | 0.00 | 0.00 | 0.00 | 0.00 | 1.997 | 0.000 | 0.00 | 11.0 |
| 3.6 | 4.44 | 3.87 | 3.88 | 0.04 | 0.25 | 0.11 | 0.00 | 0.00 | 0.00 | 0.00 | 0.00 | 0.00 | 2.016 | 0.001 | 0.02 | 11.3 |
| 3.7 | 4.53 | 3.97 | 3.96 | 0.05 | 0.24 | 0.12 | 0.01 | 0.02 | 0.02 | 0.01 | 0.00 | -0.01 | 2.038 | 0.004 | 0.16 | 11.6 |
| 3.8 | 4.63 | 4.05 | 4.05 | 0.04 | 0.24 | 0.14 | 0.03 | 0.06 | 0.04 | 0.03 | -0.01 | -0.02 | 2.060 | 0.011 | 0.42 | 12.0 |
| 3.9 | 4.74 | 4.15 | 4.15 | 0.02 | 0.24 | 0.16 | 0.05 | 0.08 | 0.07 | 0.03 | -0.01 | -0.02 | 2.084 | 0.016 | 0.62 | 12.3 |
| 4.0 | 4.87 | 4.31 | 4.28 | 0.02 | 0.21 | 0.19 | 0.08 | 0.11 | 0.10 | 0.02 | -0.01 | 0.00 | 2.119 | 0.024 | 0.96 | 12.8 |
| 4.1 | 5.03 | 4.50 | 4.48 | 0.03 | 0.18 | 0.22 | 0.16 | 0.27 | 0.20 | 0.01 | -0.05 | 0.04 | 2.161 | 0.049 | 2.02 | 13.5 |
| 4.2 | 5.19 | 4.56 | 4.60 | 0.06 | 0.16 | 0.17 | 0.28 | 0.47 | 0.49 | -0.01 | -0.12 | 0.12 | 2.189 | 0.094 | 4.01 | 14.0 |
| 4.3 | 5.32 | 4.66 | 4.50 | 0.10 | 0.18 | 0.07 | 0.45 | 0.59 | 0.65 | 0.06 | -0.20 | 0.04 | 2.201 | 0.128 | 5.60 | 14.2 |
| 4.4 | 5.40 | 4.80 | 4.54 | 0.05 | 0.24 | 0.18 | 0.68 | 0.90 | 0.78 | 0.15 | -0.32 | -0.10 | 2.224 | 0.177 | 7.87 | 14.7 |
| 4.5 | 5.36 | 4.70 | 4.45 | -0.07 | 0.39 | 0.36 | 0.87 | 1.26 | 0.94 | 0.15 | -0.33 | -0.01 | 2.212 | 0.231 | 10.55 | 14.7 |
| 4.6 | 5.36 | 4.52 | 4.43 | -0.17 | 0.43 | 0.37 | 0.98 | 1.51 | 0.97 | 0.03 | -0.32 | 0.17 | 2.200 | 0.262 | 12.22 | 14.7 |
| 4.7 | 5.35 | 4.25 | 4.48 | -0.08 | 0.52 | 0.28 | 1.12 | 1.71 | 1.12 | -0.09 | -0.33 | 0.28 | 2.188 | 0.301 | 14.33 | 14.7 |
| 4.8 | 5.34 | 3.92 | 4.34 | -0.02 | 0.59 | 0.17 | 1.22 | 1.70 | 1.36 | -0.06 | -0.34 | 0.32 | 2.154 | 0.331 | 16.08 | 14.5 |
| 4.9 | 5.34 | 3.80 | 4.14 | 0.00 | 0.73 | 0.06 | 1.36 | 1.56 | 1.32 | -0.07 | -0.38 | 0.26 | 2.130 | 0.331 | 16.45 | 14.1 |
| 5.0 | 5.28 | 3.73 | 4.13 | 0.03 | 0.90 | 0.07 | 1.48 | 1.57 | 1.31 | -0.05 | -0.25 | 0.19 | 2.121 | 0.343 | 17.37 | 14.0 |
| 5.1 | 5.20 | 3.60 | 4.08 | 0.04 | 0.95 | 0.09 | 1.50 | 1.49 | 1.33 | -0.04 | -0.13 | 0.17 | 2.100 | 0.343 | 17.74 | 13.6 |
| 5.2 | 5.26 | 3.61 | 4.06 | 0.05 | 0.98 | 0.13 | 1.49 | 1.44 | 1.38 | -0.01 | -0.02 | 0.21 | 2.104 | 0.341 | 17.96 | 13.6 |
| 5.3 | 5.31 | 3.52 | 3.95 | 0.02 | 0.98 | 0.04 | 1.59 | 1.47 | 1.39 | 0.00 | 0.07 | 0.26 | 2.095 | 0.354 | 19.01 | 13.5 |
| 5.4 | 5.37 | 3.44 | 3.96 | -0.01 | 0.99 | -0.01 | 1.67 | 1.38 | 1.30 | -0.01 | 0.13 | 0.20 | 2.092 | 0.346 | 18.96 | 13.4 |
| 5.5 | 5.36 | 3.38 | 4.02 | -0.03 | 0.98 | -0.01 | 1.86 | 1.30 | 1.38 | -0.05 | 0.21 | 0.15 | 2.094 | 0.361 | 20.10 | 13.4 |
| 5.6 | 5.20 | 3.38 | 3.89 | 0.01 | 0.95 | 0.04 | 1.84 | 1.14 | 1.42 | -0.10 | 0.21 | 0.11 | 2.070 | 0.354 | 20.12 | 13.1 |
| 5.7 | 5.36 | 3.49 | 3.85 | 0.04 | 1.03 | 0.08 | 1.65 | 1.03 | 1.28 | -0.09 | 0.20 | 0.15 | 2.081 | 0.317 | 18.34 | 13.0 |
| 5.8 | 5.67 | 3.61 | 3.94 | 0.03 | 1.15 | 0.05 | 1.70 | 1.01 | 1.16 | -0.12 | 0.25 | 0.18 | 2.120 | 0.304 | 17.88 | 13.4 |
| 5.9 | 5.95 | 3.68 | 4.14 | 0.09 | 1.26 | 0.03 | 1.92 | 1.00 | 1.11 | -0.19 | 0.37 | 0.17 | 2.165 | 0.310 | 18.56 | 13.9 |
| 6.0 | 6.09 | 3.76 | 4.32 | 0.20 | 1.31 | 0.03 | 2.23 | 0.97 | 1.23 | -0.19 | 0.57 | 0.17 | 2.198 | 0.336 | 20.42 | 14.5 |
| 6.1 | 6.25 | 3.94 | 4.41 | 0.32 | 1.30 | 0.00 | 2.41 | 0.91 | 1.28 | -0.17 | 0.65 | 0.15 | 2.232 | 0.344 | 21.27 | 15.0 |
| 6.2 | 6.52 | 4.11 | 4.62 | 0.43 | 1.48 | 0.00 | 2.79 | 1.05 | 1.39 | 0.01 | 0.86 | 0.10 | 2.286 | 0.381 | 23.97 | 15.8 |
| 6.3 | 6.67 | 4.17 | 4.80 | 0.35 | 1.40 | 0.09 | 3.37 | 1.10 | 1.62 | 0.20 | 1.24 | 0.05 | 2.324 | 0.436 | 27.86 | 16.6 |
| 6.4 | 6.47 | 4.37 | 4.88 | 0.16 | 1.18 | 0.20 | 3.96 | 1.15 | 1.95 | 0.20 | 1.41 | 0.13 | 2.343 | 0.503 | 32.62 | 17.5 |
| 6.5 | 6.33 | 4.54 | 4.80 | 0.19 | 1.11 | 0.18 | 4.26 | 1.28 | 2.20 | 0.05 | 1.51 | 0.24 | 2.350 | 0.549 | 36.19 | 18.0 |
| 6.6 | 6.29 | 4.80 | 4.84 | 0.30 | 0.96 | 0.21 | 4.78 | 1.50 | 2.37 | 0.12 | 1.77 | 0.31 | 2.382 | 0.605 | 40.48 | 18.9 |
| 6.7 | 6.03 | 4.91 | 4.89 | 0.31 | 0.76 | 0.10 | 5.35 | 1.90 | 2.74 | 0.20 | 1.86 | 0.52 | 2.400 | 0.694 | 47.10 | 20.0 |
| 6.8 | 5.67 | 4.93 | 4.73 | 0.35 | 0.57 | -0.16 | 5.80 | 2.23 | 3.12 | 0.29 | 2.08 | 0.50 | 2.390 | 0.777 | 53.58 | 20.7 |
| 6.9 | 5.42 | 5.03 | 4.58 | 0.32 | 0.19 | -0.28 | 6.42 | 2.72 | 3.54 | 0.48 | 2.22 | 0.38 | 2.405 | 0.878 | 61.42 | 22.0 |
| 7.0 | 4.63 | 4.60 | 4.01 | 0.13 | -0.20 | -0.38 | 7.24 | 3.51 | 3.94 | 0.63 | 2.16 | 0.23 | 2.345 | 1.044 | 74.04 | 23.3 |
| 7.1 | 3.38 | 3.78 | 3.51 | -0.09 | -0.50 | -0.33 | 7.55 | 3.64 | 3.89 | 0.62 | 1.96 | 0.02 | 2.204 | 1.140 | 82.05 | 23.3 |
| 7.2 | 2.22 | 3.21 | 3.08 | -0.28 | -0.53 | -0.17 | 7.27 | 3.38 | 3.90 | 0.52 | 1.81 | -0.09 | 2.057 | 1.180 | 86.11 | 22.9 |
| 7.3 | 1.36 | 3.04 | 2.62 | -0.31 | -0.80 | -0.01 | 6.71 | 2.95 | 3.62 | 0.35 | 1.89 | -0.08 | 1.917 | 1.155 | 85.44 | 21.9 |
| 7.4 | 0.80 | 3.10 | 2.56 | -0.32 | -1.13 | 0.15 | 5.94 | 2.79 | 3.25 | 0.31 | 1.65 | 0.04 | 1.829 | 1.092 | 81.88 | 21.3 |
| 7.5 | 0.66 | 3.10 | 2.55 | -0.38 | -1.29 | 0.12 | 5.21 | 2.73 | 3.21 | 0.21 | 1.32 | 0.29 | 1.785 | 1.041 | 79.16 | 20.9 |
| 7.6 | 0.65 | 3.10 | 2.37 | -0.35 | -1.30 | -0.12 | 4.74 | 2.71 | 3.08 | 0.09 | 1.05 | 0.33 | 1.746 | 1.005 | 77.39 | 20.3 |
| 7.7 | 0.80 | 3.12 | 2.35 | -0.29 | -1.25 | -0.21 | 4.27 | 2.66 | 2.88 | 0.05 | 0.84 | 0.24 | 1.728 | 0.946 | 73.84 | 19.4 |
| 7.8 | 1.03 | 3.21 | 2.39 | -0.28 | -1.23 | -0.24 | 4.23 | 2.79 | 2.80 | 0.04 | 0.69 | 0.12 | 1.755 | 0.933 | 73.72 | 19.1 |
| 7.9 | 0.82 | 3.07 | 2.40 | -0.28 | -1.22 | -0.17 | 4.34 | 2.94 | 2.82 | -0.04 | 0.54 | 0.06 | 1.741 | 0.967 | 77.40 | 19.6 |
| 8.0 | 0.48 | 2.95 | 2.26 | -0.15 | -1.21 | -0.16 | 4.05 | 2.98 | 2.87 | -0.08 | 0.37 | 0.04 | 1.689 | 0.976 | 79.17 | 19.8 |
| 8.1 | 0.41 | 2.82 | 2.05 | -0.13 | -1.11 | -0.12 | 3.63 | 3.05 | 2.74 | 0.02 | 0.14 | 0.03 | 1.638 | 0.960 | 78.79 | 19.3 |
| 8.2 | 0.44 | 2.62 | 1.99 | -0.14 | -0.89 | -0.11 | 3.31 | 3.11 | 2.46 | 0.02 | 0.03 | 0.03 | 1.595 | 0.928 | 77.11 | 18.0 |
| 8.3 | 0.58 | 2.33 | 2.13 | -0.25 | -0.71 | -0.10 | 3.01 | 3.07 | 2.30 | 0.09 | 0.05 | 0.02 | 1.571 | 0.889 | 74.75 | 16.7 |
| 8.4 | 0.77 | 2.11 | 2.22 | -0.30 | -0.58 | -0.05 | 2.89 | 2.80 | 2.28 | -0.15 | 0.15 | -0.01 | 1.557 | 0.852 | 72.57 | 15.6 |
| 8.5 | 0.78 | 2.11 | 2.21 | -0.09 | -0.67 | 0.00 | 2.83 | 2.54 | 2.22 | -0.17 | 0.28 | 0.04 | 1.540 | 0.821 | 70.70 | 14.9 |
| 8.6 | 0.83 | 2.19 | 2.34 | -0.06 | -0.76 | 0.00 | 2.64 | 2.34 | 2.12 | -0.09 | 0.15 | 0.06 | 1.541 | 0.767 | 66.89 | 14.2 |
| 8.7 | 0.93 | 2.31 | 2.44 | -0.04 | -0.68 | 0.03 | 2.48 | 2.25 | 2.19 | -0.05 | 0.08 | 0.11 | 1.562 | 0.737 | 65.02 | 13.5 |
| 8.8 | 1.10 | 2.44 | 2.47 | -0.08 | -0.65 | -0.02 | 2.33 | 2.16 | 2.18 | -0.03 | 0.07 | 0.18 | 1.581 | 0.704 | 62.82 | 12.8 |
| 8.9 | 1.37 | 2.66 | 2.58 | -0.07 | -0.61 | -0.09 | 2.30 | 2.14 | 2.21 | -0.08 | 0.04 | 0.17 | 1.631 | 0.679 | 61.29 | 12.6 |
| 9.0 | 1.53 | 2.87 | 2.65 | -0.02 | -0.59 | -0.09 | 2.50 | 2.32 | 2.35 | -0.05 | 0.06 | 0.13 | 1.688 | 0.707 | 64.53 | 13.4 |
| 9.1 | 1.39 | 2.91 | 2.57 | -0.02 | -0.65 | -0.09 | 2.62 | 2.63 | 2.47 | -0.03 | 0.01 | 0.15 | 1.693 | 0.759 | 70.02 | 14.4 |
| 9.2 | 1.33 | 2.72 | 2.52 | -0.03 | -0.59 | -0.11 | 2.49 | 2.88 | 2.44 | -0.02 | -0.13 | 0.15 | 1.672 | 0.778 | 72.59 | 14.3 |
| 9.3 | 1.44 | 2.43 | 2.59 | 0.02 | -0.45 | -0.13 | 2.39 | 2.91 | 2.47 | -0.04 | -0.15 | 0.15 | 1.662 | 0.779 | 73.39 | 14.0 |
| 9.4 | 1.59 | 2.30 | 2.58 | 0.08 | -0.38 | -0.15 | 2.42 | 2.72 | 2.63 | 0.06 | -0.11 | 0.16 | 1.662 | 0.778 | 74.16 | 13.8 |
| 9.5 | 1.65 | 2.41 | 2.45 | 0.00 | -0.31 | -0.20 | 2.51 | 2.64 | 2.67 | 0.17 | -0.11 | 0.15 | 1.667 | 0.781 | 75.22 | 13.9 |
| 9.6 | 1.70 | 2.48 | 2.45 | -0.11 | -0.24 | -0.23 | 2.58 | 2.72 | 2.63 | 0.18 | 0.00 | 0.11 | 1.682 | 0.787 | 76.53 | 14.1 |
| 9.7 | 1.72 | 2.47 | 2.50 | -0.18 | -0.31 | -0.24 | 2.73 | 2.87 | 2.75 | 0.11 | 0.07 | 0.07 | 1.702 | 0.817 | 80.37 | 14.9 |
| 9.8 | 1.63 | 2.34 | 2.38 | -0.17 | -0.34 | -0.26 | 2.84 | 3.01 | 2.89 | 0.07 | 0.05 | 0.02 | 1.691 | 0.862 | 85.64 | 15.6 |
| 9.9 | 1.52 | 2.14 | 2.26 | -0.20 | -0.36 | -0.20 | 2.92 | 3.02 | 2.90 | 0.06 | 0.05 | -0.05 | 1.662 | 0.887 | 89.00 | 15.9 |
| 10.0 | 1.36 | 2.09 | 2.18 | -0.26 | -0.35 | -0.14 | 2.93 | 2.93 | 2.92 | 0.06 | 0.02 | -0.02 | 1.636 | 0.895 | 90.67 | 15.9 |
| 10.1 | 1.27 | 2.06 | 2.10 | -0.30 | -0.32 | -0.15 | 2.85 | 3.00 | 2.94 | -0.07 | 0.01 | 0.01 | 1.621 | 0.904 | 92.53 | 16.0 |
| 10.2 | 1.25 | 1.92 | 2.01 | -0.23 | -0.30 | -0.17 | 2.82 | 2.97 | 2.96 | -0.14 | 0.06 | 0.04 | 1.599 | 0.912 | 94.28 | 16.0 |
| 10.3 | 1.20 | 1.94 | 1.93 | -0.17 | -0.35 | -0.25 | 2.81 | 2.94 | 2.95 | -0.16 | 0.07 | 0.00 | 1.588 | 0.913 | 95.35 | 16.0 |
| 10.4 | 1.15 | 1.87 | 1.86 | -0.11 | -0.39 | -0.24 | 2.80 | 3.05 | 2.93 | -0.16 | 0.05 | -0.08 | 1.577 | 0.927 | 97.75 | 16.3 |
| 10.5 | 1.08 | 1.69 | 1.83 | -0.09 | -0.39 | -0.21 | 2.80 | 3.07 | 2.97 | -0.11 | 0.00 | -0.15 | 1.557 | 0.945 | 100.57 | 16.5 |
| 10.6 | 0.97 | 1.55 | 1.67 | -0.11 | -0.36 | -0.10 | 2.74 | 2.99 | 3.02 | -0.11 | -0.03 | -0.18 | 1.522 | 0.959 | 103.01 | 16.7 |
| 10.7 | 0.95 | 1.50 | 1.53 | -0.09 | -0.34 | -0.06 | 2.64 | 2.90 | 2.89 | -0.12 | -0.01 | -0.11 | 1.489 | 0.944 | 102.36 | 16.2 |
| 10.8 | 0.93 | 1.45 | 1.53 | -0.10 | -0.37 | -0.07 | 2.59 | 2.90 | 2.82 | -0.09 | -0.01 | -0.12 | 1.477 | 0.938 | 102.72 | 16.1 |
| 10.9 | 0.94 | 1.32 | 1.50 | -0.14 | -0.38 | -0.02 | 2.54 | 2.84 | 2.82 | -0.09 | -0.05 | -0.14 | 1.460 | 0.937 | 103.46 | 16.0 |
| 11.0 | 0.92 | 1.27 | 1.42 | -0.18 | -0.39 | 0.04 | 2.53 | 2.73 | 2.83 | -0.14 | -0.08 | -0.11 | 1.441 | 0.936 | 104.36 | 16.0 |
| 11.1 | 0.87 | 1.24 | 1.30 | -0.14 | -0.36 | 0.10 | 2.48 | 2.66 | 2.76 | -0.22 | -0.15 | -0.05 | 1.414 | 0.930 | 104.67 | 15.8 |
| 11.2 | 0.87 | 1.22 | 1.27 | -0.08 | -0.29 | 0.06 | 2.40 | 2.58 | 2.62 | -0.23 | -0.18 | 0.06 | 1.394 | 0.908 | 103.09 | 15.1 |
| 11.3 | 0.91 | 1.23 | 1.33 | -0.06 | -0.23 | -0.01 | 2.36 | 2.51 | 2.55 | -0.24 | -0.18 | 0.08 | 1.394 | 0.888 | 101.71 | 14.6 |
| 11.4 | 0.93 | 1.21 | 1.33 | -0.01 | -0.18 | -0.07 | 2.37 | 2.47 | 2.59 | -0.25 | -0.14 | 0.08 | 1.395 | 0.888 | 102.64 | 14.5 |
| 11.5 | 0.90 | 1.22 | 1.29 | 0.03 | -0.16 | -0.10 | 2.37 | 2.41 | 2.56 | -0.22 | -0.09 | 0.04 | 1.385 | 0.884 | 102.99 | 14.4 |
| 11.6 | 0.86 | 1.24 | 1.26 | 0.05 | -0.18 | -0.10 | 2.32 | 2.39 | 2.57 | -0.19 | -0.05 | 0.00 | 1.377 | 0.882 | 103.68 | 14.4 |
| 11.7 | 0.90 | 1.22 | 1.20 | 0.03 | -0.21 | -0.07 | 2.27 | 2.38 | 2.48 | -0.17 | -0.04 | -0.01 | 1.364 | 0.870 | 103.17 | 14.1 |
| 11.8 | 0.93 | 1.23 | 1.22 | 0.05 | -0.22 | -0.05 | 2.29 | 2.32 | 2.44 | -0.19 | -0.05 | 0.01 | 1.366 | 0.860 | 102.80 | 13.8 |
| 11.9 | 0.88 | 1.26 | 1.23 | 0.08 | -0.23 | -0.06 | 2.31 | 2.32 | 2.39 | -0.18 | -0.08 | 0.04 | 1.364 | 0.858 | 103.51 | 13.9 |
| 12.0 | 0.85 | 1.23 | 1.29 | 0.08 | -0.19 | -0.11 | 2.25 | 2.34 | 2.39 | -0.15 | -0.09 | 0.05 | 1.362 | 0.855 | 103.95 | 13.8 |
| 12.1 | 0.91 | 1.19 | 1.28 | 0.06 | -0.18 | -0.15 | 2.23 | 2.29 | 2.44 | -0.14 | -0.06 | 0.00 | 1.362 | 0.852 | 104.55 | 13.7 |
| 12.2 | 0.89 | 1.20 | 1.24 | 0.06 | -0.19 | -0.11 | 2.27 | 2.24 | 2.47 | -0.16 | -0.06 | -0.05 | 1.358 | 0.857 | 105.99 | 13.8 |
| 12.3 | 0.87 | 1.23 | 1.19 | 0.08 | -0.17 | -0.07 | 2.26 | 2.20 | 2.46 | -0.20 | -0.08 | -0.04 | 1.350 | 0.853 | 106.35 | 13.7 |
| 12.4 | 0.87 | 1.27 | 1.16 | 0.14 | -0.13 | -0.08 | 2.26 | 2.17 | 2.44 | -0.20 | -0.03 | -0.01 | 1.350 | 0.849 | 106.70 | 13.6 |
| 12.5 | 0.84 | 1.35 | 1.11 | 0.18 | -0.19 | -0.09 | 2.29 | 2.18 | 2.43 | -0.17 | 0.03 | -0.03 | 1.351 | 0.851 | 107.85 | 13.8 |
| 12.6 | 0.77 | 1.40 | 1.10 | 0.20 | -0.25 | -0.07 | 2.27 | 2.27 | 2.37 | -0.12 | 0.00 | -0.03 | 1.349 | 0.854 | 109.12 | 14.0 |
| 12.7 | 0.77 | 1.34 | 1.13 | 0.20 | -0.28 | -0.07 | 2.23 | 2.36 | 2.37 | -0.09 | -0.05 | -0.01 | 1.349 | 0.860 | 110.70 | 14.1 |
| 12.8 | 0.77 | 1.29 | 1.09 | 0.21 | -0.26 | -0.08 | 2.24 | 2.36 | 2.41 | -0.05 | -0.09 | -0.01 | 1.344 | 0.870 | 112.84 | 14.3 |
| 12.9 | 0.70 | 1.25 | 1.05 | 0.19 | -0.24 | -0.09 | 2.26 | 2.39 | 2.38 | -0.02 | -0.12 | -0.01 | 1.332 | 0.880 | 115.01 | 14.6 |
| 13.0 | 0.62 | 1.18 | 1.03 | 0.17 | -0.21 | -0.11 | 2.21 | 2.39 | 2.37 | 0.00 | -0.10 | -0.01 | 1.314 | 0.884 | 116.41 | 14.7 |
| 13.1 | 0.61 | 1.13 | 1.00 | 0.15 | -0.24 | -0.11 | 2.12 | 2.36 | 2.34 | -0.01 | -0.11 | -0.02 | 1.297 | 0.876 | 116.38 | 14.5 |
| 13.2 | 0.64 | 1.10 | 1.00 | 0.17 | -0.21 | -0.12 | 2.07 | 2.29 | 2.30 | -0.02 | -0.15 | -0.01 | 1.288 | 0.863 | 115.40 | 14.1 |
| 13.3 | 0.67 | 1.15 | 1.02 | 0.18 | -0.18 | -0.16 | 2.06 | 2.25 | 2.32 | 0.01 | -0.14 | -0.03 | 1.294 | 0.854 | 115.06 | 13.9 |
| 13.4 | 0.63 | 1.20 | 0.97 | 0.17 | -0.18 | -0.16 | 2.07 | 2.28 | 2.33 | 0.03 | -0.13 | -0.07 | 1.294 | 0.860 | 116.76 | 14.1 |
| 13.5 | 0.61 | 1.21 | 0.96 | 0.16 | -0.19 | -0.17 | 2.00 | 2.32 | 2.29 | 0.06 | -0.14 | -0.11 | 1.288 | 0.855 | 117.01 | 14.0 |
| 14.0 | 0.75 | 1.16 | 0.96 | 0.15 | -0.12 | -0.16 | 1.97 | 2.53 | 2.36 | 0.13 | -0.18 | -0.18 | 1.311 | 0.872 | 123.78 | 14.2 |
| 14.5 | 0.74 | 0.63 | 0.82 | 0.03 | -0.04 | 0.09 | 1.98 | 2.53 | 2.39 | 0.12 | -0.11 | -0.19 | 1.253 | 0.918 | 134.86 | 15.3 |
| 15.0 | 0.54 | 0.45 | 0.49 | -0.09 | -0.05 | 0.16 | 2.09 | 2.46 | 2.36 | 0.06 | -0.11 | -0.06 | 1.194 | 0.965 | 146.66 | 16.9 |
| 15.5 | 0.36 | 0.14 | 0.26 | -0.02 | -0.01 | 0.14 | 2.11 | 2.31 | 2.20 | 0.02 | -0.10 | 0.07 | 1.113 | 0.991 | 155.74 | 18.3 |
| 16.0 | 0.14 | -0.07 | 0.04 | -0.05 | -0.04 | -0.01 | 2.08 | 2.04 | 2.11 | 0.03 | -0.10 | 0.09 | 1.028 | 1.010 | 163.75 | 19.9 |
| 16.5 | -0.13 | -0.11 | -0.17 | 0.02 | -0.01 | 0.00 | 1.79 | 1.70 | 1.75 | -0.04 | -0.02 | 0.01 | 0.898 | 0.972 | 162.51 | 21.0 |
| 17.0 | -0.10 | -0.04 | -0.09 | 0.00 | -0.04 | -0.02 | 1.47 | 1.49 | 1.44 | 0.02 | -0.05 | 0.04 | 0.833 | 0.879 | 151.47 | 19.4 |
| 17.5 | -0.08 | -0.02 | -0.02 | 0.01 | -0.02 | -0.04 | 1.32 | 1.37 | 1.32 | 0.00 | -0.02 | 0.00 | 0.806 | 0.832 | 147.51 | 18.5 |
| 18.0 | -0.04 | 0.04 | 0.02 | 0.02 | 0.01 | -0.03 | 1.19 | 1.24 | 1.23 | 0.00 | -0.03 | 0.01 | 0.783 | 0.778 | 141.93 | 17.2 |
| 18.5 | 0.01 | 0.08 | 0.07 | 0.00 | -0.02 | 0.00 | 1.13 | 1.15 | 1.16 | 0.01 | -0.01 | -0.02 | 0.774 | 0.740 | 138.77 | 16.2 |
| 19.0 | -0.01 | 0.07 | 0.09 | 0.01 | -0.04 | -0.03 | 1.03 | 1.04 | 1.03 | 0.02 | -0.03 | 0.00 | 0.736 | 0.703 | 135.30 | 16.1 |
| 19.5 | 0.03 | 0.11 | 0.12 | 0.01 | -0.03 | -0.02 | 0.92 | 0.97 | 0.94 | 0.03 | -0.05 | -0.03 | 0.720 | 0.657 | 129.90 | 15.1 |
| 20.0 | 0.12 | 0.18 | 0.17 | -0.01 | -0.01 | -0.02 | 0.85 | 0.93 | 0.89 | 0.05 | -0.04 | -0.03 | 0.728 | 0.611 | 123.83 | 13.3 |
| 20.5 | 0.15 | 0.19 | 0.23 | -0.03 | -0.02 | 0.01 | 0.82 | 0.90 | 0.85 | 0.03 | 0.00 | -0.04 | 0.730 | 0.587 | 122.06 | 12.5 |
| 21.0 | 0.20 | 0.22 | 0.28 | -0.03 | -0.04 | 0.04 | 0.79 | 0.84 | 0.81 | 0.01 | -0.02 | -0.02 | 0.734 | 0.555 | 118.04 | 11.5 |
| 21.5 | 0.25 | 0.29 | 0.36 | -0.05 | -0.03 | 0.02 | 0.79 | 0.84 | 0.86 | 0.00 | -0.03 | -0.01 | 0.769 | 0.540 | 117.75 | 10.2 |
| 22.0 | 0.27 | 0.32 | 0.38 | -0.04 | -0.03 | -0.01 | 0.84 | 0.87 | 0.98 | -0.03 | -0.05 | 0.03 | 0.799 | 0.561 | 125.07 | 10.1 |
| 22.5 | 0.11 | 0.27 | 0.16 | -0.01 | -0.01 | -0.01 | 0.88 | 0.95 | 1.04 | -0.03 | -0.04 | -0.01 | 0.759 | 0.631 | 143.85 | 13.2 |
| 23.0 | -0.01 | 0.03 | -0.07 | -0.01 | 0.01 | -0.01 | 0.74 | 0.88 | 0.86 | -0.03 | -0.03 | 0.00 | 0.636 | 0.649 | 151.19 | 18.0 |
| 23.5 | 0.02 | 0.04 | 0.03 | 0.01 | -0.01 | 0.00 | 0.64 | 0.76 | 0.72 | -0.04 | -0.04 | -0.01 | 0.606 | 0.580 | 138.23 | 16.9 |
| 24.0 | 0.04 | 0.05 | 0.02 | 0.01 | -0.01 | 0.00 | 0.53 | 0.66 | 0.63 | -0.01 | -0.05 | 0.00 | 0.567 | 0.536 | 130.31 | 17.4 |

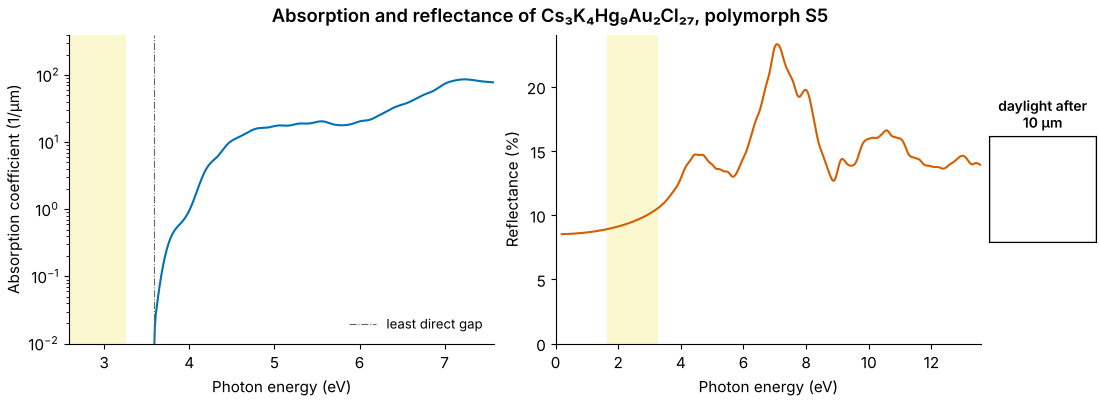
The absorption coefficient of the mean permittivity (left), and the reflectance face on as a mean over polarisations, smoothed by 0.05 eV (middle), moved up by 0.87 eV to HSE06's gap. Yellow marks the visible range. The square is the colour of daylight after 10 µm of the crystal, with no loss to reflection.

Daylight that has passed 10 µm of the crystal has the CIELAB coordinates L* 100, a* 0, b* 0, which is colourless. With no shift it has L* 100, a* -12, b* 24, which is yellow-green. Daylight and the eye are the CIE's standards, D65 and the observer of 1931. Excitons, which are left out, absorb below the gap, and so could colour it.

These are the most prominent peaks of the mean ε₂ between bands below 14 eV, after smoothing by 0.1 eV. The shares are those of the transitions within 0.25 eV of each, by the shells on which they start and end.

| Energy (eV) | ε₂ | Largest shares |
| --- | --- | --- |
| 7.10 | 4.87 | Cl p → Cl p 17%, Cl p → Hg s 17% and Cl p → Hg p 11% |
| 9.98 | 2.93 | Cl p → Hg p 19%, Cl p → Cs d 14% and Cl p → Cl p 9% |

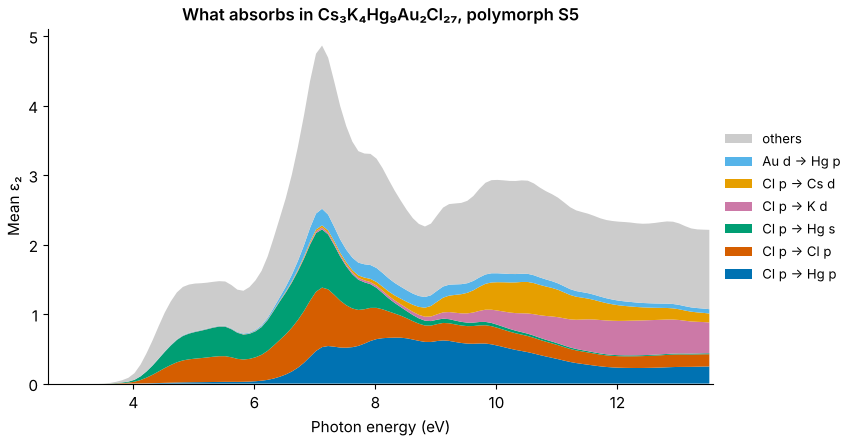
The mean ε₂, moved up by 0.87 eV to HSE06's gap, smoothed by 0.1 eV and split by the shells on which its transitions start and end. The shares are those at the coarser mesh's points, by the states' weights in the atoms' spheres.

#### Energy loss and films

A fast electron loses energy in proportion to −Im(1/ε), which peaks at a plasmon, where ε₁ passes through zero. A peak at which ε₁ stays far from zero comes from transitions between bands, and the main plasmon can lie above the range shown. Local fields, which are left out, move such peaks, and transitions above 30 eV count here only by their static part. The curve is highest near the end of its range, and isn't reliable there, since local fields can damp such a rise strongly and the calculated bands are running out.

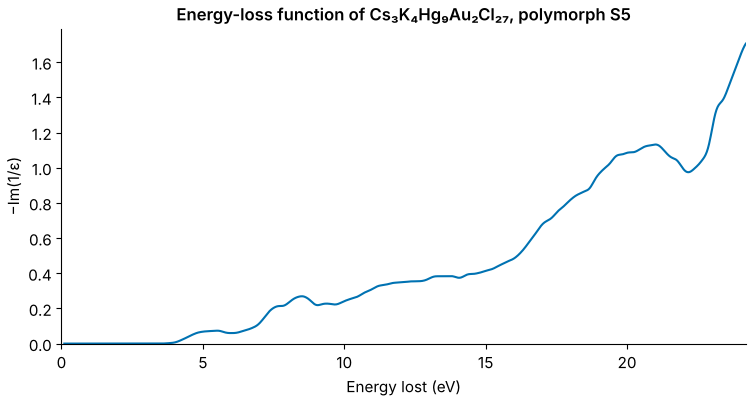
The loss function of the mean permittivity, as fast electrons would see it at small angles, moved up by 0.87 eV to HSE06's gap, smoothed by 0.1 eV.

A free-standing film of thickness d passes the share |(1 − r²) e^(iδ) / (1 − r² e^(2iδ))|² of the light, with r = (√ε − 1)/(√ε + 1) and δ = 2π √ε d/λ. The table gives it in %, for the mean permittivity.

| Wavelength (nm) | 50 nm | 200 nm | 1000 nm |
| --- | --- | --- | --- |
| 193 | 12.9 | 0.1 | 0.0 |
| 248 | 35.3 | 2.3 | 0.0 |
| 355 | 65.0 | 78.3 | 78.9 |
| 405 | 66.4 | 96.7 | 67.8 |
| 486 | 70.6 | 68.9 | 86.9 |
| 589 | 76.0 | 79.8 | 73.5 |
| 656 | 79.0 | 93.1 | 75.9 |
| 1064 | 90.0 | 77.8 | 70.9 |
| 1550 | 94.8 | 70.9 | 74.6 |
| 2500 | 97.9 | 79.4 | 71.2 |

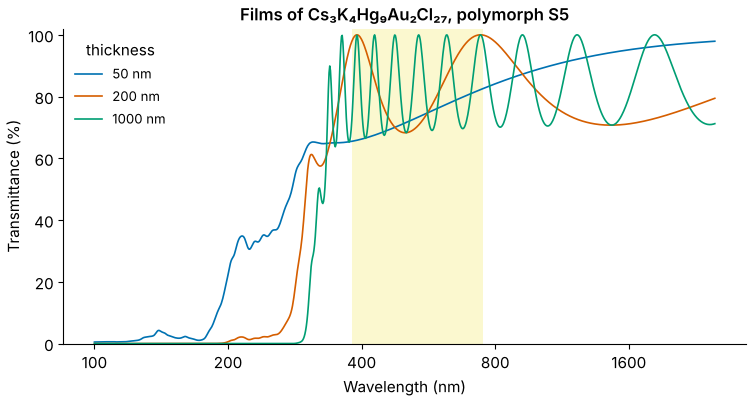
The transmittance of free-standing films of fine grains, with their interference fringes, moved up by 0.87 eV to HSE06's gap. Yellow marks the visible range.

#### Refractive index

Under the gap the principal indices are the roots of the tensor's eigenvalues, and the birefringence is the greatest less the least. The lattice's part, which lowers the index in the infrared, is left out.

| Wavelength (nm) | Least | Middle | Greatest | Mean | Birefringence |
| --- | --- | --- | --- | --- | --- |
| 405 | 1.858 | 1.904 | 2.053 | 1.938 | 0.195 |
| 486 | 1.820 | 1.861 | 2.006 | 1.896 | 0.186 |
| 589 | 1.797 | 1.836 | 1.977 | 1.870 | 0.180 |
| 656 | 1.789 | 1.826 | 1.965 | 1.860 | 0.177 |
| 1064 | 1.768 | 1.804 | 1.938 | 1.837 | 0.170 |
| 1550 | 1.762 | 1.797 | 1.930 | 1.830 | 0.168 |
| 2500 | 1.759 | 1.793 | 1.926 | 1.826 | 0.167 |
| 5000 | 1.757 | 1.792 | 1.924 | 1.824 | 0.166 |

The Abbe number is (n₅₈₉ − 1)/(n₄₈₆ − n₆₅₆) = 0.8699/0.03564 = 24. Infrared phonons and excitons, which are missing, would both lower it.

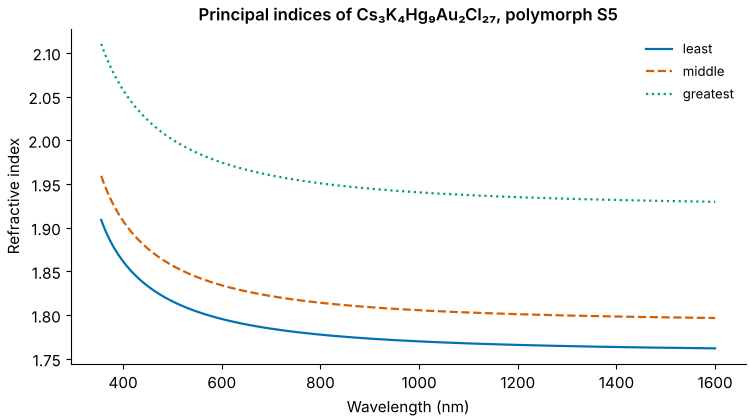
The three principal refractive indices where the crystal doesn't absorb by direct transitions, moved up by 0.87 eV to HSE06's gap. The lattice's part is left out.

Up to 2.69 eV the mean permittivity fits Sellmeier's form n² = 2.0730 + 1.2581 λ²/(λ² − 0.04164), with λ in µm, and misses by 1.2e-04 as a root mean square. From it come the group index, n − λ dn/dλ, and the dispersion of the group velocity, λ³/(2πc²) d²n/dλ². The lattice's part, which turns the dispersion negative in the infrared, is left out.

| Wavelength (nm) | Index | Group index | Dispersion (fs²/mm) |
| --- | --- | --- | --- |
| 486 | 1.897 | 2.070 | 558 |
| 589 | 1.872 | 1.976 | 379 |
| 656 | 1.862 | 1.942 | 315 |
| 1064 | 1.838 | 1.865 | 160 |
| 1550 | 1.831 | 1.844 | 104 |
| 2500 | 1.827 | 1.832 | 62 |

#### Excitons

The gap is indirect, so this is the exciton between the two band edges, and not the one that light makes directly. The band structure's run gave the edges' curvatures along x, y and z, as inverse masses in units of the free electron's: 0.220, 0.315, 0.052 for holes and 2.614, 1.312, 1.302 for electrons. Their means are 0.196 and 1.743, so the reduced mass is μ = 1/(0.196 + 1.743) = 0.516. With the electronic permittivity ε = 3.33, the hydrogen model binds an exciton by 13.606 eV × μ/ε² = 633 meV, at a radius of 0.529 Å × ε/μ = 3.4 Å. That radius is under 8 Å, the least at which the model is trusted here, so the number only says that the exciton is tightly bound.

#### As a solar absorber

A film of thickness d with a mirror behind it absorbs the share 1 − exp(−2αd) of each energy in the standard spectrum AM1.5G (ASTM G173, 1000 W/m²), which gives its short-circuit current J. Its dark current is taken as the emission of a perfect absorber with its gap of 3.5248 eV, without spin–orbit coupling, at 300 K: J₀ = 2πq (kT)³ (x² + 2x + 2) exp(−x)/(h³c²) = 3.15e-53 mA/cm², with q the electron's charge and x the gap over kT. So a weak edge lowers the current, and isn't allowed to raise the open-circuit voltage, V = kT ln(J/J₀ + 1)/q. The efficiency is the greatest power on the diode's curve, J × V × the fill factor, over the sunlight's. All the sunlight above the gap would give 0.4 mA/cm² and 1.2%, which is Shockley and Queisser's limit. Defects, reflection and transport are left out.

| Thickness (nm) | J (mA/cm²) | Share of the light above the gap (%) | V (V) | Fill factor | Efficiency (%) |
| --- | --- | --- | --- | --- | --- |
| 50 | 0.01 | 2 | 3.002 | 0.951 | 0.0 |
| 100 | 0.02 | 4 | 3.020 | 0.951 | 0.0 |
| 200 | 0.03 | 8 | 3.036 | 0.951 | 0.1 |
| 500 | 0.07 | 18 | 3.056 | 0.952 | 0.2 |
| 1000 | 0.12 | 29 | 3.069 | 0.952 | 0.3 |
| 2000 | 0.17 | 43 | 3.079 | 0.952 | 0.5 |
| 5000 | 0.23 | 58 | 3.087 | 0.952 | 0.7 |

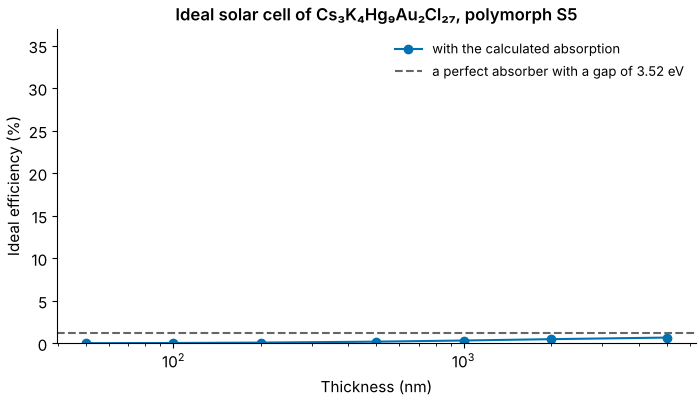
An ideal solar cell's efficiency against the film's thickness, with two passes of the light and a perfect absorber's dark current.

#### Error bars

Each value was found again from the coarser mesh's spectrum, and with the gap raised by its own error bar. Its error bar is the root of the sum of the two changes' squares. That covers the sampling of the Brillouin zone alone. The last column has each value with r²SCAN+rVV10's own gap, and so shows how much it hangs on the functional. Neither covers excitons, local fields or the lattice's motion.

|  | Finer mesh | Coarser mesh | Gap raised by its error bar | ± | With no shift |
| --- | --- | --- | --- | --- | --- |
| Mean electronic permittivity after the shift | 3.331 | 3.328 | 3.326 | 0.006 | 3.588 |
| Least principal permittivity | 3.087 | 3.085 | 3.083 | 0.005 | 3.305 |
| Greatest principal permittivity | 3.697 | 3.692 | 3.691 | 0.008 | 4.011 |
| Mean index at 589 nm | 1.8699 | 1.8689 | 1.8682 | 0.0020 | 1.9662 |
| Birefringence at 589 nm without local fields | 0.1795 | 0.1786 | 0.1791 | 0.0011 | 0.2023 |
| Abbe number | 24.4 | 24.5 | 24.6 | 0.2 | 14.7 |
| Energy at which absorption first reaches 1 per µm (eV) | 4.006 | 3.965 | 4.024 | 0.045 | 3.175 |
| Absorption 0.5 eV above the least direct gap (1/µm) | 1.80 | 1.86 | 1.81 | 0.06 | 1.40 |
| Absorption 1 eV above the least direct gap (1/µm) | 11.98 | 12.29 | 12.03 | 0.32 | 9.60 |
| Ideal solar efficiency of a 500 nm film (%) | 0.20 | 0.13 | 0.18 | 0.08 | 3.57 |
| Ideal solar efficiency of a 2 µm film (%) | 0.50 | 0.32 | 0.45 | 0.18 | 5.61 |
| Solar limit of a perfect absorber with the same gap (%) | 1.17 | 1.17 | 1.10 | 0.08 | 9.63 |
| Reflectance at 589 nm (%) | 9.19 | 9.18 | 9.17 | 0.03 | 10.61 |

The error bar of HSE06's gaps is the 0.0189 eV between its two meshes, and covers the mesh alone.

#### Limits

The least gap is 0.06 eV under the least direct one, and absorption between the two, which needs a phonon, is left out.

The shift rests on HSE06. Another hybrid can give another gap, which the error bars don't cover.

The exciton's radius is too small for the hydrogen model, so its binding is only a rough size.

Local fields differ between the axes, so they can change the birefringence by far more than its error bar here. A self-consistent response to a field includes them, and this spectrum doesn't.

Gaussians at a few k-points give the absorption just above the edge as separate bumps, and what they spill under the least direct gap is cut from ε₂ but kept in ε₁. So the onset and any thin film's efficiency are rough.



Further known sources of error: the limited number of empty bands.

## Carrier masses of Cs3K4Hg9Au2Cl27 (S5)

The bands are VASP's, in r²SCAN, with a Hubbard U where the polymorph has one.

The values are those of state S5, which stands for the polymorph.

### The bands

The cell, in Å, is the one relaxed in r²SCAN+rVV10, with 45 atoms. Tensors below are in its Cartesian frame, directions in square brackets are the nearest short multiples of its vectors, within 8°, and k-points are fractions of its reciprocal vectors.

```
    9.2448    -0.0476     0.0721
   -0.6296     9.3598     0.0081
   -2.0503    -3.1831    15.0671
```

The density was found in r²SCAN without spin–orbit coupling, in VASP, with plane waves to 500 eV on a 3×3×2 mesh. rVV10, which serves the forces, is left out.

VASP printed these iterations, with the energy, its change and the residuals:

```
       N       E                     dE             d eps       ncg     rms          rms(c)
DAV:   1    -0.875022747802E+03   -0.87502E+03   -0.95784E+00  7830   0.135E+01    0.759E+00
DAV:   2    -0.875003472220E+03    0.19276E-01   -0.54882E-01  9490   0.386E+00    0.499E+00
DAV:   3    -0.875011935694E+03   -0.84635E-02   -0.16416E-01 10090   0.201E+00    0.137E+00
DAV:   4    -0.875009632457E+03    0.23032E-02   -0.27775E-02  9900   0.995E-01    0.906E-01
DAV:   5    -0.875009906937E+03   -0.27448E-03   -0.94862E-03 10050   0.480E-01    0.221E-01
DAV:   6    -0.875009704863E+03    0.20207E-03   -0.16203E-03  7980   0.267E-01    0.100E-01
DAV:   7    -0.875009709838E+03   -0.49743E-05   -0.18040E-04  4180   0.800E-02    0.483E-02
DAV:   8    -0.875009722207E+03   -0.12369E-04   -0.94413E-05  3950   0.790E-02    0.262E-02
DAV:   9    -0.875009730608E+03   -0.84009E-05   -0.61105E-05  3650   0.513E-02
   1 F= -.87500973E+03 E0= -.87500973E+03  d E =-.199949E-21
```

Transport needs the bands' slopes within a few kT of each edge, which a uniform mesh smooths over where a valley is narrow. So the levels were found on a 6×6×4 mesh, and its spacing was then halved, up to three times, wherever a band bends sharply near an edge. That gave 135 distinct k-points, 76 of them on the uniform mesh. 31 valence and 8 conduction bands come within 1.2 eV of the edges, and BoltzTraP2 fitted each by a Fourier series that reaches 111 Å in real space. The density, the levels and the fit took 6124 s on 60 CPUs (Intel Xeon).

These are the levels in eV that VASP returned at those k-points, beginning with the nearest to either edge. V1 is the highest valence level and C1 the lowest conduction level.

| k | V3 | V2 | V1 | C1 | C2 | C3 |
| --- | --- | --- | --- | --- | --- | --- |
| (0, 0, 0) | 0.5805 | 0.6418 | 0.6787 | 3.4202 | 3.8895 | 4.0743 |
| (0, 0.5, 0.5) | 0.6085 | 0.6761 | 0.7549 | 3.8248 | 3.8645 | 3.9905 |
| (0, 0.5, 0.25) | 0.5974 | 0.6827 | 0.7520 | 3.8198 | 3.8531 | 4.0269 |
| (0, 0.5, 0) | 0.5920 | 0.6887 | 0.7483 | 3.8237 | 3.8349 | 4.0789 |
| (0, 0, 0.125) | 0.5787 | 0.6423 | 0.6782 | 3.4332 | 3.8573 | 4.0921 |
| (0.167, 0.5, 0.5) | 0.6040 | 0.6698 | 0.7412 | 3.8456 | 3.9310 | 4.0543 |
| (0.167, −0.333, 0.25) | 0.5900 | 0.6587 | 0.7394 | 3.7121 | 3.8748 | 4.1396 |
| (0.167, −0.333, 0.5) | 0.6008 | 0.6574 | 0.7394 | 3.7302 | 3.8741 | 4.1181 |
| (0, 0.083, 0) | 0.5826 | 0.6506 | 0.6784 | 3.4366 | 3.8934 | 4.0666 |
| (0.167, 0.5, 0.25) | 0.5956 | 0.6713 | 0.7379 | 3.8357 | 3.9296 | 4.0768 |
| (0.333, −0.333, 0.5) | 0.5909 | 0.6407 | 0.7370 | 3.8120 | 4.0808 | 4.1812 |
| (0.333, −0.333, −0.25) | 0.5935 | 0.6409 | 0.7364 | 3.8054 | 4.0882 | 4.1620 |
| (0.167, 0.5, −0.25) | 0.5998 | 0.6796 | 0.7354 | 3.8304 | 3.9341 | 4.0932 |
| (0.167, −0.333, −0.25) | 0.5931 | 0.6693 | 0.7345 | 3.6788 | 3.9809 | 4.0605 |
| (0.167, −0.333, 0) | 0.5882 | 0.6693 | 0.7339 | 3.6670 | 3.9575 | 4.1000 |
| (0.333, −0.167, −0.25) | 0.5723 | 0.6345 | 0.7338 | 3.7528 | 4.0324 | 4.1672 |
| (0.333, −0.333, 0.25) | 0.5845 | 0.6438 | 0.7334 | 3.8363 | 4.0150 | 4.1931 |
| (0, 0.083, −0.125) | 0.5820 | 0.6491 | 0.6764 | 3.4419 | 3.8725 | 4.0921 |
| (0.5, 0, 0) | 0.5682 | 0.6393 | 0.7325 | 3.9130 | 4.1269 | 4.2146 |
| (0.333, −0.333, 0) | 0.5972 | 0.6424 | 0.7323 | 3.8279 | 4.0212 | 4.1741 |
| (0.333, −0.167, 0.5) | 0.5754 | 0.6401 | 0.7318 | 3.7532 | 4.0556 | 4.1674 |
| (0.5, 0, 0.25) | 0.5624 | 0.6449 | 0.7318 | 3.9065 | 4.1370 | 4.2038 |
| (0.333, −0.167, 0) | 0.5696 | 0.6425 | 0.7315 | 3.7962 | 3.9502 | 4.1923 |
| (0.5, 0.167, 0.25) | 0.5771 | 0.6345 | 0.7306 | 3.9119 | 4.1435 | 4.2033 |
| (0.167, 0.5, 0) | 0.6013 | 0.6821 | 0.7303 | 3.8215 | 3.9351 | 4.1178 |
| (0.5, 0, 0.5) | 0.5567 | 0.6534 | 0.7303 | 3.9002 | 4.1507 | 4.1887 |
| (0.5, 0.167, 0) | 0.5703 | 0.6373 | 0.7303 | 3.9180 | 4.1324 | 4.2182 |
| (0.333, −0.167, 0.25) | 0.5748 | 0.6476 | 0.7295 | 3.7943 | 3.9680 | 4.1877 |
| (0, 0.333, −0.25) | 0.5993 | 0.6700 | 0.7291 | 3.6426 | 3.8939 | 4.0878 |
| (0.083, 0, −0.125) | 0.5757 | 0.6428 | 0.6811 | 3.4473 | 3.9001 | 4.0846 |
| (0, 0.333, 0) | 0.5902 | 0.6817 | 0.7263 | 3.6447 | 3.9443 | 3.9966 |
| (0.5, 0.167, 0.5) | 0.5762 | 0.6489 | 0.7262 | 3.9049 | 4.1711 | 4.2020 |
| (0.5, 0.167, −0.25) | 0.5712 | 0.6497 | 0.7261 | 3.9104 | 4.1588 | 4.2096 |
| (0, 0.333, 0.5) | 0.6127 | 0.6737 | 0.7229 | 3.7082 | 3.8175 | 4.0698 |
| (0.333, 0, −0.25) | 0.5678 | 0.6387 | 0.7215 | 3.7742 | 3.9847 | 4.1860 |
| (0.083, 0, 0) | 0.5775 | 0.6437 | 0.6820 | 3.4549 | 3.8768 | 4.0923 |
| (0.333, 0, 0.5) | 0.5602 | 0.6506 | 0.7199 | 3.7583 | 4.0369 | 4.1612 |
| (0.333, 0, 0) | 0.5671 | 0.6399 | 0.7197 | 3.8318 | 3.9164 | 4.1742 |
| (0, 0.083, 0.125) | 0.5806 | 0.6522 | 0.6795 | 3.4564 | 3.8511 | 4.0784 |
| (0, 0.333, 0.25) | 0.5963 | 0.6893 | 0.7186 | 3.7070 | 3.8479 | 4.0093 |
| (0.5, 0.333, 0.25) | 0.5958 | 0.6334 | 0.7185 | 3.9210 | 4.1689 | 4.2167 |
| (0.5, 0.333, 0.5) | 0.5855 | 0.6379 | 0.7184 | 3.9172 | 4.1919 | 4.2123 |
| (0.083, −0.083, −0.125) | 0.5765 | 0.6572 | 0.6818 | 3.4572 | 3.9028 | 4.0755 |
| (0.333, 0, 0.25) | 0.5620 | 0.6510 | 0.7179 | 3.7966 | 3.9846 | 4.1421 |
| (0.083, −0.083, 0) | 0.5793 | 0.6569 | 0.6811 | 3.4575 | 3.8901 | 4.0901 |
| (0.333, 0.5, 0.5) | 0.5930 | 0.6514 | 0.7175 | 3.8921 | 4.1063 | 4.1740 |
| (0.333, 0.5, −0.25) | 0.5898 | 0.6543 | 0.7166 | 3.8918 | 4.0990 | 4.1875 |
| (0.25, −0.083, −0.25) | 0.5685 | 0.6402 | 0.7161 | 3.6248 | 3.9796 | 4.1359 |
| (0.5, 0.333, 0) | 0.6010 | 0.6369 | 0.7148 | 3.9262 | 4.1480 | 4.2299 |
| (0.5, 0.333, −0.25) | 0.5879 | 0.6421 | 0.7148 | 3.9220 | 4.1656 | 4.2302 |
| (0.083, −0.25, 0.25) | 0.5932 | 0.6632 | 0.7134 | 3.5902 | 3.8365 | 4.1305 |
| (0.333, 0.5, 0.25) | 0.6021 | 0.6472 | 0.7133 | 3.8983 | 4.0795 | 4.1888 |
| (0.333, 0.5, 0) | 0.6106 | 0.6496 | 0.7116 | 3.8981 | 4.0750 | 4.1979 |
| (0.083, −0.25, 0) | 0.5846 | 0.6749 | 0.7109 | 3.5509 | 3.9338 | 4.0561 |
| (0.083, 0, −0.25) | 0.5770 | 0.6423 | 0.6795 | 3.4647 | 3.8628 | 4.1076 |
| (0.167, −0.167, 0.5) | 0.5860 | 0.6475 | 0.7097 | 3.6236 | 3.8155 | 4.1549 |
| (0.333, 0.167, 0) | 0.5734 | 0.6408 | 0.7094 | 3.8998 | 3.9690 | 4.1142 |
| (0.167, −0.167, −0.25) | 0.5757 | 0.6562 | 0.7091 | 3.5560 | 3.9420 | 4.0918 |
| (0.333, 0.167, 0.25) | 0.5800 | 0.6512 | 0.7082 | 3.8564 | 4.0290 | 4.1129 |
| (0.25, 0, −0.375) | 0.5698 | 0.6413 | 0.7080 | 3.6348 | 3.9770 | 4.1414 |
| (0.167, −0.167, 0.25) | 0.5825 | 0.6547 | 0.7078 | 3.6356 | 3.7828 | 4.1714 |
| (0.25, 0, −0.25) | 0.5711 | 0.6383 | 0.7077 | 3.6354 | 3.9636 | 4.1440 |
| (0.167, −0.167, 0) | 0.5771 | 0.6604 | 0.7072 | 3.5594 | 3.9025 | 4.1225 |
| (0.5, 0.5, 0.5) | 0.5892 | 0.6375 | 0.7071 | 3.9245 | 4.1822 | 4.2380 |
| (0.5, 0.5, 0.25) | 0.6013 | 0.6364 | 0.7062 | 3.9271 | 4.1704 | 4.2373 |
| (0.083, 0.083, −0.125) | 0.5802 | 0.6416 | 0.6807 | 3.4691 | 3.9042 | 4.0800 |
| (0.5, 0.5, 0) | 0.6135 | 0.6343 | 0.7050 | 3.9297 | 4.1579 | 4.2386 |
| (0, 0, 0.25) | 0.5776 | 0.6430 | 0.6765 | 3.4704 | 3.7864 | 4.1220 |
| (0.333, 0.167, −0.25) | 0.5749 | 0.6483 | 0.7047 | 3.8724 | 3.9677 | 4.1584 |
| (0.333, 0.167, 0.5) | 0.5748 | 0.6589 | 0.7036 | 3.8400 | 4.0062 | 4.1725 |
| (0, 0.25, 0) | 0.5878 | 0.6764 | 0.7034 | 3.5558 | 3.9270 | 4.0186 |
| (0, 0.083, −0.25) | 0.5839 | 0.6474 | 0.6741 | 3.4720 | 3.8104 | 4.1280 |
| (0, 0.25, −0.125) | 0.5900 | 0.6720 | 0.7031 | 3.5486 | 3.9143 | 4.0598 |
| (0.167, 0.333, 0) | 0.5965 | 0.6790 | 0.7005 | 3.8038 | 3.9547 | 3.9778 |
| (0, 0.25, −0.25) | 0.5987 | 0.6681 | 0.7000 | 3.5628 | 3.8728 | 4.1033 |
| (0.25, 0.083, −0.375) | 0.5731 | 0.6462 | 0.6994 | 3.6651 | 3.9706 | 4.1464 |
| (0.333, 0.333, 0.5) | 0.5904 | 0.6485 | 0.6993 | 3.9355 | 4.0193 | 4.1554 |
| (0.167, −0.083, −0.25) | 0.5720 | 0.6483 | 0.6987 | 3.5260 | 3.9336 | 4.1025 |
| (0.167, 0.333, 0.25) | 0.6008 | 0.6804 | 0.6977 | 3.8292 | 3.8934 | 4.0232 |
| (0.333, 0.333, 0.25) | 0.5952 | 0.6498 | 0.6974 | 3.9302 | 4.0473 | 4.1351 |
| (0.167, −0.083, −0.125) | 0.5709 | 0.6520 | 0.6974 | 3.5227 | 3.9280 | 4.1060 |
| (0, 0.25, −0.375) | 0.6105 | 0.6661 | 0.6961 | 3.5971 | 3.8197 | 4.1199 |
| (0.083, 0.083, −0.25) | 0.5848 | 0.6404 | 0.6774 | 3.4792 | 3.8788 | 4.1090 |
| (0.167, 0.333, −0.25) | 0.6036 | 0.6777 | 0.6958 | 3.7659 | 3.9311 | 4.0746 |
| (0.083, 0.25, −0.125) | 0.5914 | 0.6691 | 0.6949 | 3.5956 | 3.9312 | 4.0354 |
| (0.167, 0.167, 0.25) | 0.5820 | 0.6556 | 0.6946 | 3.7207 | 3.7861 | 4.0781 |
| (0.083, −0.083, −0.25) | 0.5761 | 0.6554 | 0.6821 | 3.4807 | 3.8540 | 4.0981 |
| (0.167, 0.333, 0.5) | 0.6150 | 0.6753 | 0.6944 | 3.7781 | 3.9095 | 4.0981 |
| (0.333, 0.333, −0.25) | 0.5922 | 0.6587 | 0.6944 | 3.9503 | 4.0180 | 4.1448 |
| (0.333, 0.333, 0) | 0.5830 | 0.6592 | 0.6937 | 3.9419 | 4.0565 | 4.1168 |
| (0, 0.167, −0.125) | 0.5871 | 0.6697 | 0.6763 | 3.4819 | 3.8931 | 4.0786 |
| (0.083, −0.083, 0.125) | 0.5798 | 0.6556 | 0.6807 | 3.4823 | 3.8317 | 4.1247 |
| (0.167, 0, 0.5) | 0.5734 | 0.6448 | 0.6923 | 3.5813 | 3.8297 | 4.1387 |
| (0.167, 0.167, 0) | 0.5814 | 0.6497 | 0.6921 | 3.6506 | 3.8727 | 4.0617 |
| (0.167, 0, 0) | 0.5717 | 0.6452 | 0.6920 | 3.5522 | 3.8608 | 4.1233 |
| (0.167, 0, 0.25) | 0.5692 | 0.6514 | 0.6920 | 3.6481 | 3.7337 | 4.1385 |
| (0.167, 0, −0.375) | 0.5766 | 0.6407 | 0.6919 | 3.5428 | 3.8949 | 4.1278 |
| (0.167, 0, −0.125) | 0.5713 | 0.6424 | 0.6918 | 3.5266 | 3.9152 | 4.1108 |
| (0.083, 0.083, 0) | 0.5805 | 0.6441 | 0.6835 | 3.4835 | 3.8735 | 4.0771 |
| (0.167, 0, −0.25) | 0.5743 | 0.6405 | 0.6917 | 3.5236 | 3.9305 | 4.1113 |
| (0, 0.167, 0) | 0.5855 | 0.6701 | 0.6812 | 3.4836 | 3.9056 | 4.0465 |
| (0.083, −0.167, 0.25) | 0.5881 | 0.6609 | 0.6901 | 3.5459 | 3.7947 | 4.1475 |
| (0.083, −0.167, 0.125) | 0.5844 | 0.6667 | 0.6895 | 3.5078 | 3.8602 | 4.1160 |
| (0.083, −0.167, −0.125) | 0.5796 | 0.6724 | 0.6892 | 3.4970 | 3.9131 | 4.0584 |
| (0.083, −0.167, 0) | 0.5820 | 0.6709 | 0.6890 | 3.4909 | 3.9103 | 4.0750 |
| (0.083, 0, 0.125) | 0.5766 | 0.6456 | 0.6822 | 3.4869 | 3.8119 | 4.1159 |
| (0.083, 0.167, 0) | 0.5854 | 0.6571 | 0.6874 | 3.5401 | 3.8834 | 4.0487 |
| (0.167, 0.083, −0.25) | 0.5817 | 0.6377 | 0.6868 | 3.5499 | 3.9314 | 4.1113 |
| (0.167, 0.083, −0.375) | 0.5814 | 0.6422 | 0.6861 | 3.5628 | 3.9089 | 4.1286 |
| (0.167, 0.167, 0.5) | 0.5856 | 0.6540 | 0.6853 | 3.6356 | 3.8855 | 4.1205 |
| (0.083, 0.083, 0.125) | 0.5798 | 0.6472 | 0.6852 | 3.5210 | 3.8056 | 4.0923 |
| (0, 0.167, 0.125) | 0.5839 | 0.6705 | 0.6836 | 3.5085 | 3.8576 | 4.0551 |
| (0.167, 0.167, −0.25) | 0.5936 | 0.6446 | 0.6828 | 3.6030 | 3.9359 | 4.0981 |
| (0, 0.167, 0.25) | 0.5836 | 0.6705 | 0.6824 | 3.5528 | 3.7821 | 4.0812 |
| (0.083, −0.083, 0.5) | 0.5853 | 0.6478 | 0.6818 | 3.5784 | 3.7020 | 4.1507 |
| (0.083, 0.083, 0.375) | 0.5779 | 0.6490 | 0.6817 | 3.6130 | 3.6855 | 4.1251 |
| (0.083, 0, 0.25) | 0.5744 | 0.6466 | 0.6816 | 3.5389 | 3.7347 | 4.1350 |
| (0.083, 0.167, −0.125) | 0.5870 | 0.6558 | 0.6816 | 3.5204 | 3.9152 | 4.0611 |
| (0.083, −0.083, 0.25) | 0.5795 | 0.6529 | 0.6809 | 3.5283 | 3.7584 | 4.1505 |
| (0.083, 0, 0.375) | 0.5765 | 0.6453 | 0.6802 | 3.5910 | 3.6734 | 4.1454 |
| (0.083, 0, 0.5) | 0.5815 | 0.6426 | 0.6787 | 3.5597 | 3.7131 | 4.1463 |
| (0, 0.083, 0.25) | 0.5786 | 0.6530 | 0.6785 | 3.4987 | 3.7756 | 4.1053 |
| (0.083, 0.25, −0.375) | 0.6165 | 0.6712 | 0.6784 | 3.6110 | 3.8780 | 4.1115 |
| (0.083, 0, −0.375) | 0.5816 | 0.6416 | 0.6783 | 3.5044 | 3.7918 | 4.1339 |
| (0.083, 0.083, −0.375) | 0.5888 | 0.6420 | 0.6756 | 3.5124 | 3.8182 | 4.1333 |
| (0, 0.083, 0.375) | 0.5820 | 0.6518 | 0.6754 | 3.5557 | 3.6961 | 4.1295 |
| (0.083, 0.167, −0.25) | 0.5966 | 0.6540 | 0.6753 | 3.5234 | 3.8973 | 4.0994 |
| (0, 0.167, 0.5) | 0.5999 | 0.6632 | 0.6745 | 3.6013 | 3.7095 | 4.1311 |
| (0, 0, 0.375) | 0.5818 | 0.6425 | 0.6741 | 3.5262 | 3.7057 | 4.1427 |
| (0, 0.167, −0.375) | 0.6022 | 0.6610 | 0.6730 | 3.5467 | 3.7751 | 4.1391 |
| (0.083, 0.167, −0.375) | 0.6042 | 0.6532 | 0.6730 | 3.5489 | 3.8498 | 4.1258 |
| (0, 0, 0.5) | 0.5851 | 0.6419 | 0.6728 | 3.5715 | 3.6515 | 4.1497 |
| (0, 0.167, −0.25) | 0.5935 | 0.6664 | 0.6727 | 3.5038 | 3.8416 | 4.1199 |
| (0, 0.083, 0.5) | 0.5887 | 0.6484 | 0.6727 | 3.5780 | 3.6678 | 4.1453 |
| (0, 0.083, −0.375) | 0.5893 | 0.6463 | 0.6724 | 3.5226 | 3.7342 | 4.1470 |

BoltzTraP2 returned 0.7551 eV for the valence band's top and 3.4202 eV for the conduction band's bottom. Their difference is a gap of 2.665 eV, against 2.658 eV in the run that relaxed the cell, which had rVV10 and other settings. A semilocal gap is too narrow, and a hybrid functional widens it by mixing in exact exchange. In separate runs in our DFT code, the dielectric-dependent hybrid of r²SCAN made this state's gap 2.248 eV wider than r²SCAN did, so for transport the two sides were moved that much further apart. That matters only for carriers that heat excites across it, and leaves the masses as they are.

A series can swing between its points, so 40 further k-points beside the edges were calculated and kept out of the fit:

| k | V1 calculated | V1 fitted | C1 calculated | C1 fitted |
| --- | --- | --- | --- | --- |
| (0.005, −0.012, −0.011) | 0.6787 | 0.6787 | 3.4207 | 3.4206 |
| (−0.026, −0.009, 0.028) | 0.6790 | 0.6791 | 3.4233 | 3.4234 |
| (−0.016, 0.032, −0.071) | 0.6782 | 0.6784 | 3.4278 | 3.4276 |
| (−0.068, 0.059, 0.057) | 0.6800 | 0.6798 | 3.4413 | 3.4415 |
| (0.005, −0.012, 0.239) | 0.6765 | 0.6766 | 3.4669 | 3.4670 |
| (−0.026, −0.009, 0.278) | 0.6757 | 0.6758 | 3.4706 | 3.4703 |
| (−0.016, 0.032, 0.179) | 0.6780 | 0.6779 | 3.4476 | 3.4478 |
| (−0.068, 0.059, 0.307) | 0.6789 | 0.6791 | 3.4895 | 3.4896 |
| (0.005, 0.155, −0.011) | 0.6800 | 0.6793 | 3.4756 | 3.4754 |
| (−0.026, 0.158, 0.028) | 0.6789 | 0.6811 | 3.4753 | 3.4754 |
| (−0.016, 0.199, −0.071) | 0.6875 | 0.6869 | 3.5010 | 3.5015 |
| (−0.068, 0.226, 0.057) | 0.7009 | 0.7008 | 3.5299 | 3.5297 |
| (0.005, 0.155, −0.261) | 0.6718 | 0.6710 | 3.4998 | 3.4996 |
| (−0.026, 0.158, −0.222) | 0.6761 | 0.6755 | 3.4981 | 3.4979 |
| (−0.016, 0.199, −0.321) | 0.6830 | 0.6821 | 3.5478 | 3.5467 |
| (−0.068, 0.226, −0.193) | 0.7035 | 0.7026 | 3.5489 | 3.5494 |
| (0.005, 0.488, −0.011) | 0.7482 | 0.7481 | 3.8171 | 3.8222 |
| (−0.026, 0.491, 0.028) | 0.7478 | 0.7478 | 3.8124 | 3.8206 |
| (−0.016, −0.468, −0.071) | 0.7466 | 0.7462 | 3.8117 | 3.8184 |
| (−0.068, −0.441, 0.057) | 0.7397 | 0.7382 | 3.8021 | 3.8027 |
| (0.005, 0.488, 0.239) | 0.7511 | 0.7510 | 3.8284 | 3.8222 |
| (−0.026, 0.491, 0.278) | 0.7515 | 0.7516 | 3.8327 | 3.8213 |
| (−0.016, −0.468, 0.179) | 0.7500 | 0.7497 | 3.7931 | 3.8039 |
| (−0.068, −0.441, 0.307) | 0.7442 | 0.7417 | 3.7937 | 3.7946 |
| (0.005, 0.488, 0.489) | 0.7546 | 0.7546 | 3.8243 | 3.8242 |
| (−0.026, 0.491, −0.472) | 0.7547 | 0.7548 | 3.8225 | 3.8237 |
| (−0.016, −0.468, 0.429) | 0.7532 | 0.7528 | 3.8089 | 3.8142 |
| (−0.068, −0.441, −0.443) | 0.7438 | 0.7417 | 3.8250 | 3.8180 |
| (0.171, −0.012, −0.261) | 0.6935 | 0.6935 | 3.5281 | 3.5281 |
| (0.14, −0.009, −0.222) | 0.6876 | 0.6876 | 3.4950 | 3.4949 |
| (0.15, 0.032, −0.321) | 0.6867 | 0.6867 | 3.5225 | 3.5232 |
| (0.099, 0.059, −0.193) | 0.6806 | 0.6810 | 3.4726 | 3.4727 |
| (0.171, 0.488, 0.489) | 0.7387 | 0.7383 | 3.8531 | 3.8495 |
| (0.14, 0.491, −0.472) | 0.7433 | 0.7429 | 3.8464 | 3.8397 |
| (0.15, −0.468, 0.429) | 0.7470 | 0.7479 | 3.8241 | 3.8283 |
| (0.099, −0.441, −0.443) | 0.7499 | 0.7512 | 3.8023 | 3.8077 |
| (0.171, −0.345, 0.239) | 0.7407 | 0.7406 | 3.7216 | 3.7224 |
| (0.14, −0.342, 0.278) | 0.7407 | 0.7414 | 3.7052 | 3.7065 |
| (0.15, −0.302, 0.179) | 0.7328 | 0.7328 | 3.6581 | 3.6600 |
| (0.099, −0.274, 0.307) | 0.7225 | 0.7231 | 3.6356 | 3.6331 |

Over all the bands, weighted by how near each level is to its edge, the root mean square miss is 0.9 meV. The series doesn't overshoot the calculated edges.

### Valleys and band edges

A valley is a minimum of a band's distance from the gap. Minima with a barrier of under 15 meV between them count as one valley, which is placed at a point of symmetry if it holds one, and its depth is that of its lowest point. These lie within 0.3 eV of their edge. Copies are those that symmetry makes, less any that are joined in that way, and more copies or bands hold more carriers at the same energy.

| Carriers | k | Depth (eV) | Copies | Bands |
| --- | --- | --- | --- | --- |
| holes | (0, 0.5, 0.5) | 0.000 | 1 | 1 |
| holes | (0, 0.5, 0) | 0.064 | 1 | 1 |
| holes | (0, 0.5, 0.5) | 0.135 | 1 | 1 |
| holes | (0.5, 0.5, 0) | 0.186 | 1 | 1 |
| holes | (0.5, 0.5, 0.5) | 0.247 | 1 | 1 |
| electrons | (0, 0, 0) | 0.000 | 1 | 1 |
| electrons | (0, 0, 0.5) | 0.231 | 1 | 1 |

The highest valence band is 0.08 eV wide among the calculated points, and the lowest conduction band 0.53 eV.

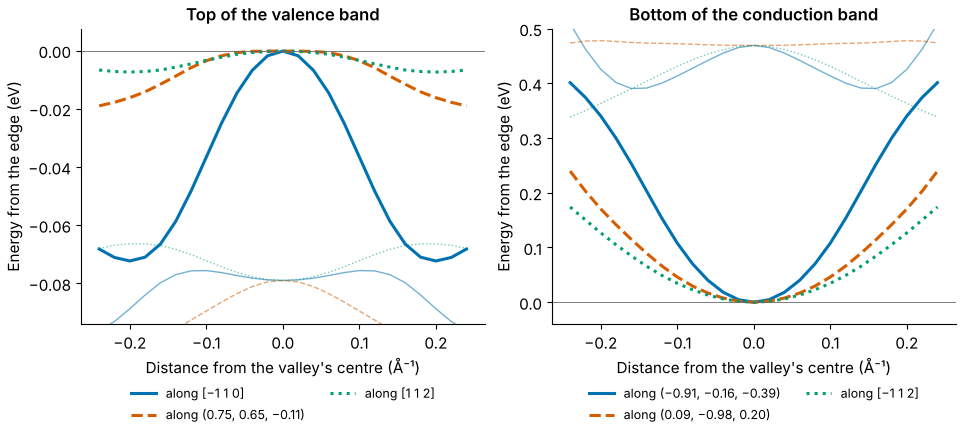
The interpolated bands of Cs3K4Hg9Au2Cl27 (S5) near each edge, in r²SCAN, along the three principal axes of that side's conductivity. Thick lines are the band at the edge, and thin ones any of the next three that come into view. The two panels have their own scales.

The band at the holes' edge, in eV from that edge, through k = (0, 0.5, 0.5):

| Distance (Å⁻¹) | Along [−1 1 0] | Along (0.75, 0.65, −0.11) | Along [1 1 2] |
| --- | --- | --- | --- |
| −0.24 | −0.0682 | −0.0190 | −0.0067 |
| −0.22 | −0.0711 | −0.0178 | −0.0072 |
| −0.20 | −0.0723 | −0.0162 | −0.0074 |
| −0.18 | −0.0710 | −0.0142 | −0.0072 |
| −0.16 | −0.0665 | −0.0116 | −0.0067 |
| −0.14 | −0.0587 | −0.0088 | −0.0057 |
| −0.12 | −0.0483 | −0.0059 | −0.0046 |
| −0.10 | −0.0366 | −0.0035 | −0.0034 |
| −0.08 | −0.0249 | −0.0018 | −0.0023 |
| −0.06 | −0.0146 | −0.0007 | −0.0013 |
| −0.04 | −0.0068 | −0.0003 | −0.0007 |
| −0.02 | −0.0018 | −0.0002 | −0.0003 |
| 0.00 | −0.0002 | −0.0002 | −0.0002 |
| 0.02 | −0.0018 | −0.0002 | −0.0003 |
| 0.04 | −0.0068 | −0.0003 | −0.0007 |
| 0.06 | −0.0146 | −0.0007 | −0.0013 |
| 0.08 | −0.0249 | −0.0018 | −0.0023 |
| 0.10 | −0.0366 | −0.0035 | −0.0034 |
| 0.12 | −0.0483 | −0.0059 | −0.0046 |
| 0.14 | −0.0587 | −0.0088 | −0.0057 |
| 0.16 | −0.0665 | −0.0116 | −0.0067 |
| 0.18 | −0.0710 | −0.0142 | −0.0072 |
| 0.20 | −0.0723 | −0.0162 | −0.0074 |
| 0.22 | −0.0711 | −0.0178 | −0.0072 |
| 0.24 | −0.0682 | −0.0190 | −0.0067 |

Its rise is its mean move away from the gap at ±0.04 Å⁻¹, and a parabola has m/mₑ = 3.81 eV Å² × k² over that rise. These masses are the fitted series' at this one point, and the next section's average over all the warm carriers. A rise that is smaller than the fit's miss of 0.9 meV gives only a rough one.

| Along | Rise (meV) | Mass (mₑ) |
| --- | --- | --- |
| [−1 1 0] | 6.60 | 0.92 |
| (0.75, 0.65, −0.11) | 0.10 | flat |
| [1 1 2] | 0.50 | 12 |

The band at the electrons' edge, in eV from that edge, through k = (0, 0, 0):

| Distance (Å⁻¹) | Along (−0.91, −0.16, −0.39) | Along (0.09, −0.98, 0.20) | Along [−1 1 2] |
| --- | --- | --- | --- |
| −0.24 | 0.4013 | 0.2397 | 0.1740 |
| −0.22 | 0.3742 | 0.2030 | 0.1503 |
| −0.20 | 0.3404 | 0.1705 | 0.1268 |
| −0.18 | 0.2997 | 0.1416 | 0.1050 |
| −0.16 | 0.2531 | 0.1147 | 0.0847 |
| −0.14 | 0.2030 | 0.0893 | 0.0657 |
| −0.12 | 0.1532 | 0.0661 | 0.0489 |
| −0.10 | 0.1080 | 0.0461 | 0.0346 |
| −0.08 | 0.0701 | 0.0296 | 0.0227 |
| −0.06 | 0.0401 | 0.0168 | 0.0131 |
| −0.04 | 0.0182 | 0.0076 | 0.0059 |
| −0.02 | 0.0046 | 0.0019 | 0.0015 |
| 0.00 | 0.0000 | 0.0000 | 0.0000 |
| 0.02 | 0.0046 | 0.0019 | 0.0015 |
| 0.04 | 0.0182 | 0.0076 | 0.0059 |
| 0.06 | 0.0401 | 0.0168 | 0.0131 |
| 0.08 | 0.0701 | 0.0296 | 0.0227 |
| 0.10 | 0.1080 | 0.0461 | 0.0346 |
| 0.12 | 0.1532 | 0.0661 | 0.0489 |
| 0.14 | 0.2030 | 0.0893 | 0.0657 |
| 0.16 | 0.2531 | 0.1147 | 0.0847 |
| 0.18 | 0.2997 | 0.1416 | 0.1050 |
| 0.20 | 0.3404 | 0.1705 | 0.1268 |
| 0.22 | 0.3742 | 0.2030 | 0.1503 |
| 0.24 | 0.4013 | 0.2397 | 0.1740 |

Its rises and masses are found in the same way.

| Along | Rise (meV) | Mass (mₑ) |
| --- | --- | --- |
| (−0.91, −0.16, −0.39) | 18.20 | 0.33 |
| (0.09, −0.98, 0.20) | 7.60 | 0.80 |
| [−1 1 2] | 5.90 | 1.0 |

### Effective masses

The mass that counts for conduction averages over every valley and band that the carriers occupy. With one time τ between collisions, σ = ne²τ/m, so the calculated σ/τ and n give the tensor 1/m without any knowledge of τ.

For holes at 300 K, BoltzTraP2 returned these densities and conductivities, with σ/τ in 10¹⁶ S/(m s):

| Fermi level into the band (eV) | Holes per cm³ | xx | xy | xz | yy | yz | zz |
| --- | --- | --- | --- | --- | --- | --- | --- |
| −0.270 | 1.28×10¹⁶ | 0.0049 | −0.0043 | −0.0001 | 0.0061 | 0.0000 | 0.0003 |
| −0.250 | 2.77×10¹⁶ | 0.0106 | −0.0093 | −0.0002 | 0.0132 | 0.0000 | 0.0007 |
| −0.230 | 6.00×10¹⁶ | 0.0229 | −0.0201 | −0.0005 | 0.0285 | 0.0000 | 0.0015 |
| −0.210 | 1.30×10¹⁷ | 0.0497 | −0.0436 | −0.0011 | 0.0618 | −0.0001 | 0.0033 |
| −0.190 | 2.82×10¹⁷ | 0.1078 | −0.0946 | −0.0025 | 0.1340 | −0.0001 | 0.0072 |
| −0.170 | 6.11×10¹⁷ | 0.2335 | −0.2049 | −0.0054 | 0.2903 | −0.0003 | 0.0157 |
| −0.150 | 1.32×10¹⁸ | 0.5057 | −0.4437 | −0.0116 | 0.6286 | −0.0007 | 0.0339 |
| −0.130 | 2.87×10¹⁸ | 1.0940 | −0.9595 | −0.0251 | 1.3593 | −0.0016 | 0.0734 |
| −0.110 | 6.19×10¹⁸ | 2.3606 | −2.0695 | −0.0541 | 2.9314 | −0.0035 | 0.1583 |
| −0.090 | 1.33×10¹⁹ | 5.0675 | −4.4378 | −0.1158 | 6.2849 | −0.0081 | 0.3397 |
| −0.070 | 2.86×10¹⁹ | 10.7593 | −9.4001 | −0.2449 | 13.3085 | −0.0198 | 0.7204 |
| −0.050 | 6.04×10¹⁹ | 22.3313 | −19.4122 | −0.5037 | 27.4700 | −0.0518 | 1.4934 |

Between those rows, the 1.0×10¹⁷ holes per cm³ of a net doping of 10¹⁷ have this σ/τ, in the same unit:

```
    0.038242    -0.033557    -0.000878
   -0.033557     0.047537    -0.000053
   -0.000878    -0.000053     0.002566
```

Dividing by ne²/mₑ = 0.2818, also in that unit, gives 1/m in 1/mₑ:

```
    0.13571    -0.11908    -0.00311
   -0.11908     0.16869    -0.00019
   -0.00311    -0.00019     0.00910
```

Its principal masses are 3.7 along [−1 1 0], over 30 along (0.75, 0.65, −0.11) and over 30 along [1 1 2]. The conductivity mass of grains side by side is their harmonic mean, 9.57 mₑ. The Fermi level lies 0.217 eV from the edge, inside the gap, where one parabolic band of free electrons would hold 5.72×10¹⁵ per cm³. The density-of-states mass is therefore (1.00×10¹⁷/5.72×10¹⁵)^(2/3) = 6.73 mₑ.

With four different tenths of the k-points left out of the fit, though never the two at the edges, the conductivity mass is 9.606, 9.646, 10.04 and 9.500. Its largest change, 0.47 mₑ, is taken as the error from the sampling.

For electrons at 300 K, BoltzTraP2 returned these densities and conductivities, with σ/τ in 10¹⁶ S/(m s):

| Fermi level into the band (eV) | Electrons per cm³ | xx | xy | xz | yy | yz | zz |
| --- | --- | --- | --- | --- | --- | --- | --- |
| −0.180 | 1.36×10¹⁶ | 0.0917 | 0.0096 | 0.0259 | 0.0455 | 0.0022 | 0.0433 |
| −0.160 | 2.94×10¹⁶ | 0.1987 | 0.0209 | 0.0561 | 0.0986 | 0.0048 | 0.0939 |
| −0.140 | 6.38×10¹⁶ | 0.4305 | 0.0453 | 0.1215 | 0.2135 | 0.0104 | 0.2033 |
| −0.120 | 1.38×10¹⁷ | 0.9314 | 0.0979 | 0.2628 | 0.4620 | 0.0226 | 0.4398 |
| −0.100 | 2.98×10¹⁷ | 2.0111 | 0.2115 | 0.5674 | 0.9976 | 0.0488 | 0.9495 |
| −0.080 | 6.41×10¹⁷ | 4.3229 | 0.4547 | 1.2195 | 2.1444 | 0.1047 | 2.0404 |
| −0.060 | 1.37×10¹⁸ | 9.2060 | 0.9685 | 2.5965 | 4.5664 | 0.2225 | 4.3427 |
| −0.040 | 2.86×10¹⁸ | 19.2430 | 2.0259 | 5.4253 | 9.5440 | 0.4630 | 9.0668 |
| −0.020 | 5.79×10¹⁸ | 38.8637 | 4.0972 | 10.9474 | 19.2710 | 0.9274 | 18.2687 |
| 0.000 | 1.11×10¹⁹ | 74.2318 | 7.8475 | 20.8705 | 36.7906 | 1.7463 | 34.7433 |
| +0.020 | 1.98×10¹⁹ | 131.4450 | 13.9676 | 36.8121 | 65.0854 | 3.0217 | 61.0686 |
| +0.040 | 3.26×10¹⁹ | 213.8480 | 22.9264 | 59.4376 | 105.7320 | 4.7364 | 98.1903 |
| +0.060 | 4.96×10¹⁹ | 320.9850 | 34.8970 | 87.9696 | 158.4470 | 6.6923 | 144.6770 |
| +0.080 | 7.09×10¹⁹ | 449.7030 | 49.8827 | 120.1690 | 221.8280 | 8.5335 | 196.7250 |
| +0.100 | 9.63×10¹⁹ | 595.6840 | 67.8577 | 152.4510 | 294.4100 | 9.8601 | 248.3440 |

Between those rows, the 1.0×10¹⁷ electrons per cm³ of a net doping of 10¹⁷ have this σ/τ, in the same unit:

```
    0.6749     0.0710     0.1904
    0.0710     0.3348     0.0164
    0.1904     0.0164     0.3187
```

Dividing by ne²/mₑ = 0.2818, also in that unit, gives 1/m in 1/mₑ:

```
    2.395     0.252     0.676
    0.252     1.188     0.058
    0.676     0.058     1.131
```

Its principal masses are 0.37 along (0.91, 0.16, 0.39), 0.87 along (−0.09, 0.98, −0.20) and 1.2 along [−1 1 2]. The conductivity mass of grains side by side is their harmonic mean, 0.636 mₑ. The Fermi level lies 0.128 eV from the edge, inside the gap, where one parabolic band of free electrons would hold 1.75×10¹⁷ per cm³. The density-of-states mass is therefore (1.00×10¹⁷/1.75×10¹⁷)^(2/3) = 0.689 mₑ.

With four different tenths of the k-points left out of the fit, though never the two at the edges, the conductivity mass is 0.6368, 0.6367, 0.6365 and 0.6359. Its largest change, 5.2×10⁻⁴ mₑ, is taken as the error from the sampling. BoltzTraP2's four fits and sums, for both carriers, took 11 s on 4 CPUs (Intel Xeon @ 2.80GHz).

Hotter carriers reach further from the edge, where a band is no longer a parabola and other valleys begin:

| Carriers | T (K) | Lightest | Middle | Heaviest | Conductivity mass | Density-of-states mass |
| --- | --- | --- | --- | --- | --- | --- |
| holes | 300 | 3.67 | over 30 | over 30 | 9.57 | 6.73 |
| holes | 600 | 8.37 | over 30 | over 30 | 20.2 | 6.04 |
| holes | 900 | 14.2 | over 30 | over 30 | over 30 | 5.51 |
| electrons | 300 | 0.366 | 0.867 | 1.20 | 0.636 | 0.689 |
| electrons | 600 | 0.421 | 0.964 | 1.49 | 0.735 | 0.727 |
| electrons | 900 | 0.502 | 1.13 | 1.94 | 0.884 | 0.772 |

### The undoped crystal

A band holds carriers as N = 2(m kT/2πħ²)^(3/2) levels at its edge would, with m the density-of-states mass above. Heat then excites nᵢ = √(N_c N_v) exp(−E_g/2kT) of each kind. The gap is 2.665 + 2.248 = 4.913 eV, with the correction from the dielectric-dependent hybrid of r²SCAN, and is kept at its value for atoms at rest. Hybrids differ in how much exact exchange they mix in, and so in the gap. In the calculation of this polymorph's optics, HSE06 widens it by 3.525 − 2.656 = 0.869 eV. That would multiply nᵢ at 300 K by exp((2.248 − 0.869) eV/2kT), which is about 3.8×10¹¹, and shows how uncertain nᵢ is.

| T (K) | N_c (per cm³) | N_v (per cm³) | E_g/2kT | nᵢ (per cm³) | Fermi level above the valence top (eV) |
| --- | --- | --- | --- | --- | --- |
| 300 | 1.44×10¹⁹ | 4.39×10²⁰ | 95.02 | 4.28×10⁻²² | 2.501 |
| 600 | 4.40×10¹⁹ | 1.05×10²¹ | 47.51 | 0.500 | 2.539 |
| 900 | 8.84×10¹⁹ | 1.69×10²¹ | 31.67 | 6.77×10⁶ | 2.571 |

### The Hall effect

With one kind of carrier alone, a Hall measurement gives n/r in place of the carriers' density n. With one time between collisions, the factor r is 1 for a single parabolic band, and departs from it where bands are warped or where light and heavy carriers conduct together. The sums were taken on a mesh of 55×55×33. For each carrier, S is the sum of v²(−∂f/∂E) along an axis, in 1/mₑ, and A is that of the slopes times the band's curvature in the plane of two axes, in 1/mₑ². For a field along axis 3, r₃ = A₁₂/(S₁S₂), and likewise for the others. None is given where the carriers would have to move along an axis with a mass over 3, since they would hop. A time that changes with energy would raise r. The fit and these sums took 8 s on 16 CPUs (Intel Xeon @ 2.80GHz).

For electrons, axes 1, 2 and 3 lie along (−0.91, −0.16, −0.39), (0.09, −0.98, 0.20) and [−1 1 2].

| T (K) | Per cm³ | S₁ | S₂ | S₃ | A₂₃ | A₁₃ | A₁₂ | r₁ | r₂ | r₃ |
| --- | --- | --- | --- | --- | --- | --- | --- | --- | --- | --- |
| 300 | 10¹⁷ | 2.730 | 1.153 | 0.8306 | 0.9634 | 2.277 | 3.159 | 1.01 | 1.00 | 1.00 |
| 300 | 10¹⁹ | 2.705 | 1.142 | 0.8173 | 0.9398 | 2.220 | 3.101 | 1.01 | 1.00 | 1.00 |
| 300 | 10²⁰ | 2.433 | 1.045 | 0.6931 | 0.7408 | 1.697 | 2.567 | 1.02 | 1.01 | 1.01 |
| 600 | 10¹⁷ | 2.371 | 1.038 | 0.6756 | 0.7378 | 1.665 | 2.537 | 1.05 | 1.05 | 1.03 |
| 600 | 10¹⁹ | 2.344 | 1.030 | 0.6642 | 0.7214 | 1.621 | 2.491 | 1.05 | 1.05 | 1.03 |
| 600 | 10²⁰ | 2.105 | 0.9587 | 0.5648 | 0.5857 | 1.241 | 2.106 | 1.08 | 1.07 | 1.05 |
| 900 | 10¹⁷ | 1.972 | 0.8892 | 0.5326 | 0.5455 | 1.175 | 1.945 | 1.15 | 1.15 | 1.11 |
| 900 | 10¹⁹ | 1.951 | 0.8820 | 0.5249 | 0.5350 | 1.147 | 1.914 | 1.16 | 1.15 | 1.11 |
| 900 | 10²⁰ | 1.777 | 0.8189 | 0.4616 | 0.4505 | 0.9285 | 1.655 | 1.19 | 1.18 | 1.14 |

### Limits

A mass's error bar is its largest change when a tenth of the k-points is left out of the fit. That covers the sampling alone, and not the functional or the model. Spin–orbit coupling is left out of S5, though heavy elements make up much of a band edge in the run that relaxed the cell, so that side's mass is uncertain. No Boltzmann mobility is given for holes. The holes' conductivity mass is over 3 electron masses, so they would go only about an atomic spacing between collisions, and band transport doesn't describe them. No Boltzmann mobility is given for electrons. It would need the static permittivity and the elastic constants of this cell from DFT. Whether the crystal can be doped is a question for its defects.

## Thermoelectric transport in Cs3K4Hg9Au2Cl27 (S5)

The bands are VASP's, in r²SCAN, with a Hubbard U where the polymorph has one.

The values are those of state S5, which stands for the polymorph. The bands, and any rates of scattering, are those of the calculation of the carriers.

### From the bands alone

The Seebeck coefficient S is the mean entropy that a carrier takes with it, over its charge. It depends on how the time between collisions changes with energy, and not on its size, so with few carriers, all of one kind, the bands nearly settle it. Rigid bands are filled to each doping. Two simple models show how much it hangs on the scattering: one time for all carriers, and a rate in proportion to the density of states, as sound waves give. σ/τ is the conductivity for each second of that one time. A mean S is tr(σS)/tr σ, in which each direction counts by its conductivity, so off-diagonal terms can put it outside the three entries shown. The second model's rate can turn the sign of S, which is that model's doing and no prediction. Where heat excites about as many carriers as the doping gives, electrons and holes cancel in S, which then hangs on the gap and on the ratio of their times.

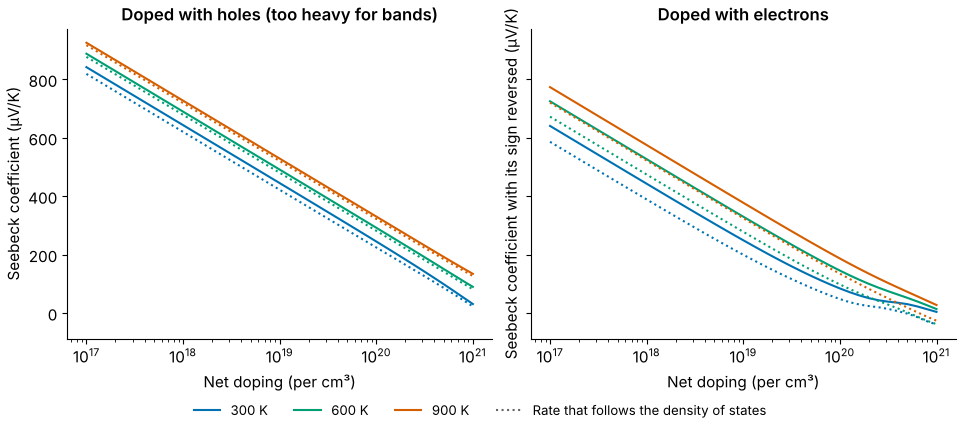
The Seebeck coefficient of Cs3K4Hg9Au2Cl27 (S5) from its bands alone, for grains side by side. Solid lines give every carrier the same time between collisions, and dotted ones a rate of scattering in proportion to the density of states. Where the carriers are too heavy for bands, the values are only formal.

With holes, which are too heavy for band transport, so that these are formal values, BoltzTraP2's sums give the following, with S in μV/K:

| T (K) | Net doping per cm³ | Fermi level into the band (eV) | S xx | S yy | S zz | Mean S | Mean S in the second model | σ/τ (S/(m s)) |
| --- | --- | --- | --- | --- | --- | --- | --- | --- |
| 300 | 10¹⁷ | −0.217 | +879 | +844 | +879 | +842 | +819 | 2.94×10¹⁴ |
| 300 | 3×10¹⁷ | −0.188 | +784 | +749 | +785 | +747 | +724 | 8.83×10¹⁴ |
| 300 | 10¹⁸ | −0.157 | +680 | +645 | +681 | +644 | +621 | 2.94×10¹⁵ |
| 300 | 3×10¹⁸ | −0.129 | +586 | +551 | +587 | +549 | +526 | 8.82×10¹⁵ |
| 300 | 10¹⁹ | −0.098 | +482 | +447 | +483 | +445 | +422 | 2.93×10¹⁶ |
| 300 | 3×10¹⁹ | −0.069 | +387 | +352 | +390 | +350 | +328 | 8.67×10¹⁶ |
| 300 | 10²⁰ | −0.036 | +283 | +249 | +291 | +245 | +225 | 2.76×10¹⁷ |
| 300 | 3×10²⁰ | −0.003 | +186 | +154 | +208 | +147 | +131 | 7.25×10¹⁷ |
| 300 | 10²¹ | +0.045 | +66 | +46 | +126 | +31 | +23 | 1.46×10¹⁸ |
| 600 | 10¹⁷ | −0.479 | +903 | +905 | +960 | +888 | +877 | 1.40×10¹⁴ |
| 600 | 3×10¹⁷ | −0.422 | +809 | +810 | +866 | +794 | +783 | 4.19×10¹⁴ |
| 600 | 10¹⁸ | −0.360 | +705 | +707 | +763 | +690 | +679 | 1.40×10¹⁵ |
| 600 | 3×10¹⁸ | −0.303 | +610 | +612 | +668 | +595 | +584 | 4.19×10¹⁵ |
| 600 | 10¹⁹ | −0.241 | +506 | +508 | +565 | +491 | +481 | 1.39×10¹⁶ |
| 600 | 3×10¹⁹ | −0.183 | +411 | +414 | +470 | +397 | +386 | 4.14×10¹⁶ |
| 600 | 10²⁰ | −0.120 | +306 | +310 | +367 | +292 | +282 | 1.34×10¹⁷ |
| 600 | 3×10²⁰ | −0.059 | +208 | +215 | +274 | +196 | +186 | 3.67×10¹⁷ |
| 600 | 10²¹ | +0.019 | +92 | +112 | +173 | +90 | +81 | 8.93×10¹⁷ |
| 900 | 10¹⁷ | −0.755 | +921 | +950 | +997 | +926 | +917 | 8.80×10¹³ |
| 900 | 3×10¹⁷ | −0.670 | +827 | +855 | +903 | +831 | +823 | 2.64×10¹⁴ |
| 900 | 10¹⁸ | −0.576 | +723 | +751 | +799 | +727 | +719 | 8.80×10¹⁴ |
| 900 | 3×10¹⁸ | −0.491 | +628 | +657 | +704 | +633 | +624 | 2.64×10¹⁵ |
| 900 | 10¹⁹ | −0.397 | +524 | +553 | +601 | +529 | +521 | 8.77×10¹⁵ |
| 900 | 3×10¹⁹ | −0.312 | +430 | +458 | +506 | +434 | +426 | 2.62×10¹⁶ |
| 900 | 10²⁰ | −0.217 | +325 | +355 | +403 | +331 | +322 | 8.53×10¹⁶ |
| 900 | 3×10²⁰ | −0.128 | +228 | +261 | +308 | +236 | +228 | 2.40×10¹⁷ |
| 900 | 10²¹ | −0.019 | +117 | +162 | +205 | +134 | +127 | 6.48×10¹⁷ |

With four different tenths of the k-points left out of the fit, the mean S at 300 K and 10¹⁹ holes per cm³ is +445.1, +444.7, +447.2 and +444.5.

With electrons, BoltzTraP2's sums give the following, with S in μV/K:

| T (K) | Net doping per cm³ | Fermi level into the band (eV) | S xx | S yy | S zz | Mean S | Mean S in the second model | σ/τ (S/(m s)) |
| --- | --- | --- | --- | --- | --- | --- | --- | --- |
| 300 | 10¹⁷ | −0.128 | −644 | −642 | −634 | −641 | −586 | 4.43×10¹⁵ |
| 300 | 3×10¹⁷ | −0.100 | −549 | −548 | −539 | −546 | −492 | 1.33×10¹⁶ |
| 300 | 10¹⁸ | −0.068 | −446 | −445 | −436 | −443 | −389 | 4.42×10¹⁶ |
| 300 | 3×10¹⁸ | −0.039 | −353 | −351 | −342 | −349 | −297 | 1.32×10¹⁷ |
| 300 | 10¹⁹ | −0.003 | −253 | −251 | −241 | −249 | −200 | 4.38×10¹⁷ |
| 300 | 3×10¹⁹ | +0.037 | −169 | −167 | −154 | −164 | −120 | 1.29×10¹⁸ |
| 300 | 10²⁰ | +0.103 | −94 | −93 | −61 | −84 | −48 | 3.92×10¹⁸ |
| 300 | 3×10²⁰ | +0.208 | −44 | −49 | −9 | −40 | −16 | 8.83×10¹⁸ |
| 300 | 10²¹ | +0.392 | −13 | +30 | −22 | −4 | +39 | 1.69×10¹⁹ |
| 600 | 10¹⁷ | −0.315 | −735 | −733 | −701 | −725 | −673 | 3.84×10¹⁵ |
| 600 | 3×10¹⁷ | −0.258 | −640 | −639 | −606 | −631 | −578 | 1.15×10¹⁶ |
| 600 | 10¹⁸ | −0.195 | −537 | −535 | −503 | −527 | −474 | 3.83×10¹⁶ |
| 600 | 3×10¹⁸ | −0.138 | −442 | −441 | −408 | −433 | −380 | 1.15×10¹⁷ |
| 600 | 10¹⁹ | −0.073 | −340 | −338 | −305 | −330 | −278 | 3.79×10¹⁷ |
| 600 | 3×10¹⁹ | −0.009 | −249 | −247 | −212 | −239 | −188 | 1.11×10¹⁸ |
| 600 | 10²⁰ | +0.078 | −156 | −155 | −114 | −145 | −98 | 3.41×10¹⁸ |
| 600 | 3×10²⁰ | +0.192 | −83 | −79 | −59 | −77 | −32 | 8.22×10¹⁸ |
| 600 | 10²¹ | +0.377 | −25 | +20 | −29 | −14 | +38 | 1.52×10¹⁹ |
| 900 | 10¹⁷ | −0.526 | −784 | −778 | −748 | −774 | −721 | 3.19×10¹⁵ |
| 900 | 3×10¹⁷ | −0.441 | −690 | −683 | −654 | −679 | −626 | 9.56×10¹⁵ |
| 900 | 10¹⁸ | −0.347 | −586 | −580 | −550 | −575 | −522 | 3.18×10¹⁶ |
| 900 | 3×10¹⁸ | −0.262 | −491 | −485 | −456 | −481 | −428 | 9.53×10¹⁶ |
| 900 | 10¹⁹ | −0.166 | −388 | −382 | −352 | −378 | −325 | 3.15×10¹⁷ |
| 900 | 3×10¹⁹ | −0.076 | −295 | −288 | −260 | −285 | −232 | 9.26×10¹⁷ |
| 900 | 10²⁰ | +0.035 | −197 | −189 | −163 | −187 | −135 | 2.87×10¹⁸ |
| 900 | 3×10²⁰ | +0.163 | −115 | −100 | −95 | −106 | −54 | 7.11×10¹⁸ |
| 900 | 10²¹ | +0.357 | −41 | +2 | −36 | −28 | +26 | 1.35×10¹⁹ |

With four different tenths of the k-points left out of the fit, the mean S at 300 K and 10¹⁹ electrons per cm³ is −249.0, −248.8, −249.2 and −249.4.

### Limits

The error bar on a Seebeck coefficient from the bands alone is its largest change when a tenth of the k-points is left out of the fit. That covers the sampling alone, and not the functional or the model. Spin–orbit coupling is left out of S5, though heavy elements make up much of a band edge in the run that relaxed the cell, so that side's mass is uncertain. No power factor is given for holes. The holes' conductivity mass is over 3 electron masses, so they would go only about an atomic spacing between collisions, and band transport doesn't describe them. No power factor is given for electrons. It would need the static permittivity and the elastic constants of this cell from DFT. The holes are so heavy that they may hop, and the Seebeck coefficient of a band then doesn't apply. The bands are taken as rigid, and as they are at 0 K. Whether the crystal can be doped so far, or survives these temperatures, isn't decided here.
